# Simulated properties of Np4P3Cl7, polymorph S5

The nominal charges in Np4P3Cl7 are Np +4, P -3 and Cl -1. A structure search gave the polymorphs and their orderings their names. PET-MAD and PET-OMat are open learned potentials, and are named wherever they're used. Our DFT code, like VASP, is a plane-wave DFT code. r²SCAN+EpsX is a hybrid whose share of exact exchange is set by the crystal's calculated ε∞. These logs supplement a report on the compound, whose other calculations supply the inputs that aren't derived here.

S5, an ordered state, as partly relaxed in r²SCAN+rVV10 with no U, in fractional coordinates:
P1; a 4.004, b 11.054, c 15.965, α 79.7, β 89.5, γ 89.8
Np 0.049 0.629 0.389
Np 0.549 0.233 0.462
Np 0.546 0.377 0.217
Np 0.543 0.021 0.289
Np 0.540 0.126 0.889
Np 0.041 0.730 0.966
Np 0.032 0.875 0.718
Np 0.028 0.517 0.792
P 0.058 0.382 0.349
P 0.028 0.206 0.307
P 0.056 0.057 0.415
P 0.554 0.878 0.852
P 0.505 0.703 0.809
P 0.548 0.555 0.918
Cl 0.052 0.488 0.106
Cl 0.547 0.505 0.495
Cl 0.540 0.764 0.076
Cl 0.552 0.623 0.267
Cl 0.049 0.875 0.236
Cl 0.549 0.179 0.129
Cl 0.547 0.800 0.423
Cl 0.536 0.987 0.609
Cl 0.038 0.005 0.997
Cl 0.046 0.260 0.575
Cl 0.044 0.121 0.767
Cl 0.536 0.371 0.739
Cl 0.033 0.675 0.632
Cl 0.037 0.297 0.925
Np has 8 to 10 P/Cl at 2.73–3.31 Å (uncounted ones from 3.36); P–P contacts of 2.17 Å.
By those neighbours, the Np polyhedra share corners, edges and faces with one another and form a three-dimensional network. All the bonds between cations and anions together form a three-dimensional network.

A calculation below may use another cell or other axes, or relax the structure again.

## Magnetism of Np4P3Cl7, polymorph S5

These runs look for the magnetic ground state. They fix a Hubbard U, try several fillings of the open shells, and go on to compare spin orders where there are any to compare.

Starting structure, polymorph S5, from a relaxation in r²SCAN+rVV10 that didn't meet its tolerances
atoms  volume (Å³ an atom)
28     24.827

Our DFT code, linear response in r²SCAN+U, polymorph S5, in a first state, with U in = Np 4.0 eV, cell repeated 2×1×1
Crystal: 56 atoms, lattice volume = 1390.341 Å³
Np (atom 20 and its equivalents): n₀ = 4.1417, χ₀ = -0.0449 eV⁻¹, χ = -0.0400 eV⁻¹, U = 2.718 eV
Np (atom 21 and its equivalents): n₀ = 4.1277, χ₀ = -0.0636 eV⁻¹, χ = -0.0527 eV⁻¹, U = 3.238 eV
Np (atom 22 and its equivalents): n₀ = 4.1424, χ₀ = -0.0648 eV⁻¹, χ = -0.0541 eV⁻¹, U = 3.049 eV
Np (atom 23 and its equivalents): n₀ = 4.1381, χ₀ = -0.0680 eV⁻¹, χ = -0.0560 eV⁻¹, U = 3.156 eV
Np (atom 24 and its equivalents): n₀ = 4.1428, χ₀ = -0.0453 eV⁻¹, χ = -0.0403 eV⁻¹, U = 2.731 eV
Np (atom 25 and its equivalents): n₀ = 4.1305, χ₀ = -0.0626 eV⁻¹, χ = -0.0522 eV⁻¹, U = 3.202 eV
Np (atom 26 and its equivalents): n₀ = 4.1430, χ₀ = -0.0636 eV⁻¹, χ = -0.0533 eV⁻¹, U = 3.032 eV
Np (atom 27 and its equivalents): n₀ = 4.1381, χ₀ = -0.0672 eV⁻¹, χ = -0.0555 eV⁻¹, U = 3.144 eV

Our DFT code, linear response in r²SCAN+U, polymorph S5, in the lowest state of the search below, with U in = Np 3.03 eV, cell repeated 2×1×1
Crystal: 56 atoms, lattice volume = 1390.341 Å³
Np (atom 20 and its equivalents): n₀ = 4.1592, χ₀ = -0.0550 eV⁻¹, χ = -0.0474 eV⁻¹, U = 2.901 eV
Np (atom 21 and its equivalents): n₀ = 4.1427, χ₀ = -0.0825 eV⁻¹, χ = -0.0643 eV⁻¹, U = 3.414 eV
Np (atom 22 and its equivalents): n₀ = 4.1604, χ₀ = -0.0830 eV⁻¹, χ = -0.0656 eV⁻¹, U = 3.197 eV
Np (atom 23 and its equivalents): n₀ = 4.1540, χ₀ = -0.0886 eV⁻¹, χ = -0.0685 eV⁻¹, U = 3.311 eV
Np (atom 24 and its equivalents): n₀ = 4.1603, χ₀ = -0.0555 eV⁻¹, χ = -0.0477 eV⁻¹, U = 2.912 eV
Np (atom 25 and its equivalents): n₀ = 4.1460, χ₀ = -0.0808 eV⁻¹, χ = -0.0635 eV⁻¹, U = 3.377 eV
Np (atom 26 and its equivalents): n₀ = 4.1610, χ₀ = -0.0813 eV⁻¹, χ = -0.0646 eV⁻¹, U = 3.179 eV
Np (atom 27 and its equivalents): n₀ = 4.1540, χ₀ = -0.0871 eV⁻¹, χ = -0.0677 eV⁻¹, U = 3.295 eV

U by element, polymorph S5. The U used comes from the state before the last search, as the mean over that element's sites, and the last column is how far it moves when recalculated in that search's lowest state
element  U used (eV)  from             change (eV)
Np       3.03         linear response  0.17

Occupation-matrix control in r²SCAN+U, polymorph S5, Np with 4 electrons: 64 of 64 starts converged, and the lowest 50 end within 1 meV an ion of each other
above lowest (eV an ion)  gap (eV)  moments (μB)
0.0000                    0.57      Np |m| 3.67 to 3.74

The routes to the ground state at that U, polymorph S5. Each is named for its start, which the run is free to leave. The fillings tried have the nominal charge's count of electrons, or one within an electron of it. Where none of them beat the state that the search began with, an element's lowest filling is that state's
route                          E (eV)         gap (eV)  moments (μB)
lowest of all                  -136351.70821  0.572     Np +3.74,+3.68,+3.71,+3.69,+3.74,+3.67,+3.71,+3.69
each element's lowest filling  -136351.70821  0.572     Np +3.74,+3.68,+3.71,+3.69,+3.74,+3.67,+3.71,+3.69
Our code's search              -136348.23051  0.644     Np +1.89,+3.68,+0.01,+3.69,+3.74,-1.87,+3.71,+3.69
U-ramping                      not converged            none

Unlike fillings after relaxation of the cell and atoms in r²SCAN+U+D4, polymorph S5. The spin orders are calculated on filling 1
state      atoms  volume (Å³ an atom)  space group  E (eV)         gap (eV)  moments (μB)
filling 1  28     25.946               P1           -136355.92586  1.105     Np +3.76,+3.70,+3.73,+3.73,+3.76,+3.70,+3.73,+3.73
filling 2  28     25.863               P1           -136355.90749  1.096     Np +3.76,+3.70,+3.73,+3.72,+3.76,+3.70,+3.73,+3.73

The same in HSE06+D4, polymorph S5
state      E (eV)         gap (eV)  moments (μB)
filling 1  -136225.92606  1.498     Np +3.75,+3.68,+3.71,+3.70,+3.75,+3.68,+3.71,+3.70
filling 2  -136225.91196  1.498     Np +3.75,+3.68,+3.71,+3.70,+3.75,+3.68,+3.71,+3.70

The primitive cell to which the supercells and wavevectors below refer, and its spins, polymorph S5
a =   4.0638   0.0040   0.0035  (Å; length 4.064)
b =   0.0486  11.2247  -0.0041  (Å; length 11.225)
c =   0.1546   2.9035  15.9256  (Å; length 16.189)
element  fractional position   moment (μB)
Np       0.0423 0.6313 0.3866  +3.76
Np       0.5532 0.2344 0.4649  +3.70
Np       0.5403 0.3759 0.2148  +3.73
Np       0.5308 0.0175 0.2912  +3.73
Np       0.5423 0.1311 0.8866  +3.76
Np       0.0530 0.7342 0.9649  +3.70
Np       0.0403 0.8758 0.7148  +3.73
Np       0.0308 0.5173 0.7911  +3.73

The order that is called the lowest from here on, polymorph S5
udddduuuduuuuddd in 110/020/001

Our DFT code, HSE06, polymorph S5, the lowest order, run in supercell 110/020/001
Crystal: 56 atoms, lattice volume = 1452.986 Å³
Magnetization: 0.0000 μB (248.0000 up, 248.0000 down)
Absolute magnetization: 66.3228 μB (∫|ρ↑−ρ↓|, with the PAW one-centre terms)
E sigma→0 (E₀):  -272431.933635 eV

Our DFT code, HSE06, polymorph S5, a rival (uududdud in 100/010/001), run in supercell 110/020/001
Crystal: 56 atoms, lattice volume = 1452.986 Å³
Magnetization: 0.0000 μB (248.0000 up, 248.0000 down)
Absolute magnetization: 66.6506 μB (∫|ρ↑−ρ↓|, with the PAW one-centre terms)
E sigma→0 (E₀):  -272431.948717 eV

That rival above the lowest order, polymorph S5. It is the closest among the orders that fit one supercell with the lowest, kept their moments before the hybrid and differ from it in the fitted pairs' alignments. The hybrid's difference is rounded to a hundredth of a meV
functional  meV a primitive cell
r²SCAN+U    0.331
HSE06       -7.540
other orders that lie below that rival in r²SCAN+U and weren't run in HSE06: 1, the nearest within 0.151 meV of the lowest

The lowest order after its own relaxation in r²SCAN+U+D4, polymorph S5. A supercell has its own k-mesh, so this energy doesn't compare with the primitive cell's
state         atoms  volume (Å³ an atom)  space group  E (eV)         gap (eV)  moments (μB)
lowest order  56     25.945               P1           -272711.89881  1.232     Np |m| 3.71 to 3.75



Our DFT code, the run with spin–orbit coupling, polymorph S5. Fully relativistic potentials give this energy a zero of its own.
r²SCAN+U gives a shell that isn't half full too little orbital moment, in an f shell by several times, so its orbital and total moments here are unreliable
Magnetization: |M| = 0.0000 μB,  M = (-0.0000, +0.0000, -0.0000) μB
E sigma→0 (E₀):  -272231.301550 eV
Magnetization: |M| = 0.0000 μB,  M = (-0.0000, +0.0000, +0.0000) μB
--- Hubbard shell moments (per corrected site; Tr N in electrons; μ in μ_B) ---
  shell 0 (Np): Tr N=4.1436  μ_S=(+3.8252, -0.0001, +0.0002)  μ_L=(-1.4183, +0.0028, -0.0008)  μ=(+2.4069, +0.0027, -0.0006)
  shell 1 (Np): Tr N=4.1319  μ_S=(-3.8008, -0.0013, -0.0001)  μ_L=(+1.4155, +0.0057, -0.0043)  μ=(-2.3853, +0.0043, -0.0044)
  shell 2 (Np): Tr N=4.1447  μ_S=(+3.8099, +0.0033, +0.0027)  μ_L=(-1.3989, -0.0114, -0.0127)  μ=(+2.4111, -0.0081, -0.0100)
  shell 3 (Np): Tr N=4.1372  μ_S=(-3.8060, +0.0019, -0.0034)  μ_L=(+1.4114, -0.0056, +0.0140)  μ=(-2.3946, -0.0037, +0.0106)
  shell 4 (Np): Tr N=4.1436  μ_S=(-3.8251, -0.0001, -0.0003)  μ_L=(+1.4178, -0.0025, +0.0011)  μ=(-2.4073, -0.0026, +0.0008)
  (the other shells' lines are left out)

Our DFT code, high-frequency dielectric tensor by linear response in HSE06, polymorph S5, and the hybrid's share of exact exchange
  7.844    0.107    0.139
  0.107    5.235   -0.171
  0.138   -0.170    4.222
3 / trace = 3 / 17.300 = 0.173
Our DFT code warned that the k-mesh looks too coarse for this response.

On the structure relaxed in r2SCAN+EpsX+D4, polymorph S5 (56 atoms, P1, 25.287 Å³ an atom). The gaps are between the points of a coarse k-mesh, and so are upper limits
method and order                E (eV)         gap (eV)  net moment (μB)  moments (μB)
r2SCAN+EpsX+D4, lowest order    -272657.21721  1.981     0.0              Np |m| 3.68 to 3.74
r2SCAN+EpsX+D4, parallel spins  -272657.16205  1.887     64.0             Np |m| 3.67 to 3.75
HSE06+D4, lowest order          -272452.17576  1.571     0.0              Np |m| 3.66 to 3.73

The lowest order's own cell after that relaxation, and its moments over 0.3 μB, polymorph S5
a =   8.0706   0.0082   0.0141  (Å; length 8.071)
b =   3.9867 -11.1360   0.0295  (Å; length 11.828)
c =  -0.1677  -2.8554 -15.7449  (Å; length 16.003)
element  fractional position   moment (μB)
Np       0.3390 0.3695 0.6117  +3.74
Np       0.3925 0.7662 0.5356  -3.68
Np       0.4577 0.6242 0.7850  -3.70
Np       0.2739 0.9820 0.7095  -3.69
Np       0.3390 0.8696 0.1117  -3.74
Np       0.3925 0.2662 0.0356  +3.68
Np       0.4577 0.1242 0.2850  +3.70
Np       0.2739 0.4820 0.2095  +3.69
Np       0.8390 0.3695 0.6117  -3.74
Np       0.8925 0.7662 0.5356  +3.68
Np       0.9577 0.6242 0.7850  +3.70
Np       0.7739 0.9820 0.7095  +3.69
Np       0.8390 0.8696 0.1117  +3.74
Np       0.8925 0.2662 0.0356  -3.68
Np       0.9577 0.1242 0.2850  -3.70
Np       0.7739 0.4820 0.2095  -3.69

### Limits

An order is the lowest only among the collinear ones that were tried, and on the one state of the open shells that they started from. Any temperature is for classical spins with fitted couplings. For an open f shell that isn't half filled, those leave out the shell's large anisotropy, and the temperature is no prediction.

## Charges and bonding of Np4P3Cl7 in polymorph S5

It is one ordered structure, in space group P1.

Bader's analysis divides space at the surfaces across which the electron density has no gradient, so that each nucleus has a basin. The basins were found in the density of all electrons, rebuilt from the projector-augmented waves, with the weights of Yu and Trinkle in critic2. The smooth valence density was then added up in them, since a grid can't resolve the cusps at the nuclei.

The cell has 28 atoms, and these vectors in Å, which fix the axes x, y and z and all fractional coordinates: a₁ = (4.0045, 0.0000, 0.0000); a₂ = (0.0369, 11.0537, 0.0000); a₃ = (0.1361, 2.8649, 15.7050). The density is that of r²SCAN+rVV10 in VASP at 600 eV, on a 4×2×1 mesh of k-points, and is tabulated on a grid of 60×160×240 points. A Hubbard U − J of 2.2 eV on the f shell of Np is added, as calculated in VASP for this composition, from linear response, and the structure is kept as it was relaxed, without a U and with the relaxation's own spins. The spins are in the lowest collinear order that was found for a cell of 28 atoms, with opposed sublattices.

```
       N       E                     dE             d eps       ncg     rms          rms(c)
DAV:   1    -0.848025038734E+03   -0.84803E+03   -0.72561E-05  5608   0.295E-02    0.471E-03
DAV:   2    -0.848025039187E+03   -0.45396E-06   -0.63161E-06  3816   0.108E-02    0.451E-03
DAV:   3    -0.848025039262E+03   -0.74931E-07   -0.15805E-06  3064   0.858E-03    0.363E-03
DAV:   4    -0.848025040016E+03   -0.75321E-06   -0.22533E-06  3064   0.687E-03    0.324E-03
DAV:   5    -0.848025040452E+03   -0.43634E-06   -0.18269E-06  2704   0.681E-03
   1 F= -.84802504E+03 E0= -.84802504E+03  d E =-.340653E-13  mag=     0.0000
```

This is critic2's table, with the atoms in order of atomic number. Volumes are in bohr³, each of 0.14818 Å³. The last column has the valence electrons in each basin, and the columns cp, ncp and mult, which label the sites, aren't used. Nor are Pop and Lap, the sums of the whole density and its Laplacian, which the cusps spoil.

```
* Integrated atomic properties
# Integrable properties 1 to 4
# Id   cp   ncp   Name  Z   mult     Volume            Pop             Lap          electrons
  1    1    1      P    15  --   1.51934006E+02  1.59463315E+01  2.62719345E-01  6.03405010E+00
  2    2    2      P    15  --   1.30696631E+02  1.56299185E+01  1.83292093E-01  5.78496648E+00
  3    3    3      P    15  --   1.71959415E+02  1.55382595E+01  9.46644414E-01  5.78342640E+00
  4    4    4      P    15  --   1.52806000E+02  1.56933263E+01  1.11386597E+00  6.03745224E+00
  5    5    5      P    15  --   1.31716815E+02  1.54535213E+01  3.41688543E-02  5.78041936E+00
  6    6    6      P    15  --   1.70503075E+02  1.60581455E+01  5.02603589E-01  5.79012917E+00
  7    7    7      Cl   17  --   1.95819327E+02  1.79437341E+01  2.03135323E-02  7.72230486E+00
  8    8    8      Cl   17  --   1.85208479E+02  1.74340408E+01 -6.16773123E+00  7.69471402E+00
  9    9    9      Cl   17  --   1.87278889E+02  1.72995849E+01  3.12165024E-01  7.69069853E+00
  10   10   10     Cl   17  --   1.67887381E+02  1.77172191E+01 -1.82780668E+00  7.70487014E+00
  11   11   11     Cl   17  --   1.93256905E+02  1.79793332E+01 -6.63661723E-01  7.70539718E+00
  12   12   12     Cl   17  --   2.18208862E+02  1.77433652E+01 -1.21357596E+00  7.71878925E+00
  13   13   13     Cl   17  --   1.87025551E+02  1.76014505E+01 -3.89464443E-01  7.71071388E+00
  14   14   14     Cl   17  --   1.98753011E+02  1.95430872E+01 -2.95366194E-01  7.72119305E+00
  15   15   15     Cl   17  --   1.82548545E+02  1.78074872E+01 -1.56145729E+00  7.69447351E+00
  16   16   16     Cl   17  --   1.90153771E+02  1.74027717E+01 -8.22208812E-01  7.68888993E+00
  17   17   17     Cl   17  --   1.67863216E+02  1.75167381E+01 -7.67740151E-01  7.70590385E+00
  18   18   18     Cl   17  --   1.94931007E+02  1.72570618E+01  6.69863354E-01  7.70601636E+00
  19   19   19     Cl   17  --   2.22785376E+02  1.83828567E+01  3.85626455E-01  7.72409884E+00
  20   20   20     Cl   17  --   1.83973890E+02  1.74496002E+01 -1.16413563E-01  7.70994327E+00
  21   21   21     Np   93  --   1.38316856E+02  8.71144194E+01 -1.27919309E+00  1.29424776E+01
  22   22   22     Np   93  --   1.37929932E+02  1.00473613E+02  7.25793275E+00  1.31704966E+01
  23   23   23     Np   93  --   1.38943018E+02  8.89224412E+01  1.98446516E+00  1.31674547E+01
  24   24   24     Np   93  --   1.38130800E+02  8.40945408E+01  6.86378229E-01  1.31696362E+01
  25   25   25     Np   93  --   1.37781762E+02  8.39706070E+01 -1.71647466E+00  1.29451859E+01
  26   26   26     Np   93  --   1.37489626E+02  8.46460429E+01  1.73076336E+00  1.31667703E+01
  27   27   27     Np   93  --   1.39247066E+02  8.94503056E+01  8.18944922E-01  1.31599300E+01
  28   28   28     Np   93  --   1.38089743E+02  8.78721997E+01 -8.86532415E-02  1.31695995E+01
------------------------------------------------------------------------------------------------
  Sum                            4.69123896E+03  1.04994200E+03 -2.27790703E-11  2.48000001E+02
```

critic2 took 7.9 s, reading the grids included, with 16 threads (AMD EPYC).

The basins hold 248.000 of the cell's 248 valence electrons, and fill 695.17 of its 695.17 Å³. An atom's charge is the valence count that the calculation gives it, less the electrons N in its basin. Its radius is that of a sphere of the basin's volume.

The moments are sums of VASP's spin density in soft-edged spheres round the atoms, as large as can be without overlapping (radii Np 1.24 Å). They miss the spin between the spheres, so they can lie below VASP's projected moments.

| Site | Atoms | Fractional position | Valence | N | Charge (e) | Volume (Å³) | Radius (Å) | Moment in a sphere (μB) |
| --- | --- | --- | --- | --- | --- | --- | --- | --- |
| Np1 | 1 | 0.049 0.629 0.389 | 15 | 12.943 | +2.057 | 20.50 | 1.70 | +3.70 |
| Np2 | 1 | 0.549 0.233 0.462 | 15 | 13.171 | +1.829 | 20.44 | 1.70 | +3.66 |
| Np3 | 1 | 0.546 0.377 0.217 | 15 | 13.168 | +1.832 | 20.59 | 1.70 | -3.66 |
| Np4 | 1 | 0.543 0.021 0.289 | 15 | 13.170 | +1.830 | 20.47 | 1.70 | +3.65 |
| Np5 | 1 | 0.540 0.126 0.889 | 15 | 12.945 | +2.055 | 20.42 | 1.70 | -3.70 |
| Np6 | 1 | 0.041 0.730 0.966 | 15 | 13.167 | +1.833 | 20.37 | 1.69 | -3.66 |
| Np7 | 1 | 0.032 0.875 0.718 | 15 | 13.160 | +1.840 | 20.63 | 1.70 | +3.66 |
| Np8 | 1 | 0.028 0.517 0.792 | 15 | 13.170 | +1.830 | 20.46 | 1.70 | -3.65 |
| P1 | 1 | 0.058 0.382 0.349 | 5 | 6.034 | -1.034 | 22.51 | 1.75 | 0.00 |
| P2 | 1 | 0.028 0.206 0.307 | 5 | 5.785 | -0.785 | 19.37 | 1.67 | 0.00 |
| P3 | 1 | 0.056 0.057 0.415 | 5 | 5.783 | -0.783 | 25.48 | 1.83 | -0.05 |
| P4 | 1 | 0.554 0.878 0.852 | 5 | 6.037 | -1.037 | 22.64 | 1.76 | 0.00 |
| P5 | 1 | 0.505 0.703 0.809 | 5 | 5.780 | -0.780 | 19.52 | 1.67 | 0.00 |
| P6 | 1 | 0.548 0.555 0.918 | 5 | 5.790 | -0.790 | 25.27 | 1.82 | +0.04 |
| Cl1 | 1 | 0.052 0.488 0.106 | 7 | 7.722 | -0.722 | 29.02 | 1.91 | +0.02 |
| Cl2 | 1 | 0.547 0.505 0.495 | 7 | 7.695 | -0.695 | 27.44 | 1.87 | -0.02 |
| Cl3 | 1 | 0.540 0.764 0.076 | 7 | 7.691 | -0.691 | 27.75 | 1.88 | +0.01 |
| Cl4 | 1 | 0.552 0.623 0.267 | 7 | 7.705 | -0.705 | 24.88 | 1.81 | -0.01 |
| Cl5 | 1 | 0.049 0.875 0.236 | 7 | 7.705 | -0.705 | 28.64 | 1.90 | -0.02 |
| Cl6 | 1 | 0.549 0.179 0.129 | 7 | 7.719 | -0.719 | 32.34 | 1.98 | 0.00 |
| Cl7 | 1 | 0.547 0.800 0.423 | 7 | 7.711 | -0.711 | 27.71 | 1.88 | -0.02 |
| Cl8 | 1 | 0.536 0.987 0.609 | 7 | 7.721 | -0.721 | 29.45 | 1.92 | -0.02 |
| Cl9 | 1 | 0.038 0.005 0.997 | 7 | 7.694 | -0.694 | 27.05 | 1.86 | +0.02 |
| Cl10 | 1 | 0.046 0.260 0.575 | 7 | 7.689 | -0.689 | 28.18 | 1.89 | -0.02 |
| Cl11 | 1 | 0.044 0.121 0.767 | 7 | 7.706 | -0.706 | 24.87 | 1.81 | +0.01 |
| Cl12 | 1 | 0.536 0.371 0.739 | 7 | 7.706 | -0.706 | 28.89 | 1.90 | +0.02 |
| Cl13 | 1 | 0.033 0.675 0.632 | 7 | 7.724 | -0.724 | 33.01 | 1.99 | 0.00 |
| Cl14 | 1 | 0.037 0.297 0.925 | 7 | 7.710 | -0.710 | 27.26 | 1.87 | +0.02 |

For an error bar the charges were found again in r²SCAN+U with lighter settings: 500 eV, a 3×1×1 mesh, a grid of 48×144×192 points and no rVV10.

```
* Integrated atomic properties
# Integrable properties 1 to 4
# Id   cp   ncp   Name  Z   mult     Volume            Pop             Lap          electrons
  1    1    1      P    15  --   1.51699118E+02  1.75060974E+01  4.37929868E-01  6.03101463E+00
  2    2    2      P    15  --   1.31035469E+02  1.56686310E+01  3.76599109E-01  5.79412307E+00
  3    3    3      P    15  --   1.71629895E+02  1.53529642E+01 -4.47810183E-01  5.77337898E+00
  4    4    4      P    15  --   1.52597801E+02  1.53195682E+01  5.48427230E+00  6.03531421E+00
  5    5    5      P    15  --   1.32073582E+02  1.52891004E+01 -2.40862028E-01  5.78967513E+00
  6    6    6      P    15  --   1.70100788E+02  1.59317176E+01 -4.90527772E-01  5.78012426E+00
  7    7    7      Cl   17  --   1.95684898E+02  1.69722904E+01  7.20093446E-01  7.72436656E+00
  8    8    8      Cl   17  --   1.85434606E+02  1.77060081E+01  6.92039969E-02  7.69590608E+00
  9    9    9      Cl   17  --   1.86934171E+02  1.75628378E+01 -2.64594121E-01  7.68875701E+00
  10   10   10     Cl   17  --   1.68189573E+02  1.69918018E+01  6.06464597E-01  7.70317114E+00
  11   11   11     Cl   17  --   1.93391919E+02  1.72915404E+01 -1.39200709E-01  7.70816023E+00
  12   12   12     Cl   17  --   2.17733224E+02  1.71932547E+01 -1.22485812E+00  7.71760295E+00
  13   13   13     Cl   17  --   1.87645209E+02  1.76272588E+01 -2.09601419E-01  7.71273450E+00
  14   14   14     Cl   17  --   1.98562313E+02  1.81277752E+01 -1.94320454E-01  7.72301847E+00
  15   15   15     Cl   17  --   1.82799582E+02  1.73625247E+01 -1.77805814E+00  7.69576141E+00
  16   16   16     Cl   17  --   1.89828957E+02  1.71409522E+01  2.07458159E-02  7.68760517E+00
  17   17   17     Cl   17  --   1.68151596E+02  1.74124068E+01  2.59149737E+00  7.70427709E+00
  18   18   18     Cl   17  --   1.95075473E+02  1.73902898E+01 -1.04091542E-01  7.70815830E+00
  19   19   19     Cl   17  --   2.22298368E+02  1.70057569E+01  1.12415370E-01  7.72317993E+00
  20   20   20     Cl   17  --   1.84547868E+02  1.71471722E+01 -2.08581673E-01  7.71215428E+00
  21   21   21     Np   93  --   1.38132146E+02  8.37525138E+01 -2.21511671E-01  1.29434120E+01
  22   22   22     Np   93  --   1.37645420E+02  8.39628005E+01 -1.03128992E+00  1.31698346E+01
  23   23   23     Np   93  --   1.39014315E+02  8.60953319E+01 -1.95725741E-01  1.31661579E+01
  24   24   24     Np   93  --   1.38444249E+02  8.52286501E+01  4.10542579E-01  1.31723814E+01
  25   25   25     Np   93  --   1.37622896E+02  1.04118641E+02 -2.98987823E+00  1.29449078E+01
  26   26   26     Np   93  --   1.37225631E+02  8.53769282E+01  5.80316477E-01  1.31651164E+01
  27   27   27     Np   93  --   1.39360201E+02  8.42419080E+01 -1.61351021E+00  1.31586701E+01
  28   28   28     Np   93  --   1.38379686E+02  8.40180428E+01 -5.56589926E-02  1.31710376E+01
------------------------------------------------------------------------------------------------
  Sum                            4.69123896E+03  1.03479477E+03 -6.14843593E-12  2.48000001E+02
```

critic2 took 3.3 s, reading the grids included, with 16 threads (AMD EPYC).

The error bar is the size of the change in each element's mean. It covers the settings, but neither the functional nor the choice of how to divide space.

| Element | First run (e) | Lighter settings (e) | ± |
| --- | --- | --- | --- |
| Np | +1.889 | +1.889 | 0.000 |
| P | -0.868 | -0.867 | 0.001 |
| Cl | -0.707 | -0.708 | 0.001 |

Hirshfeld's rule divides space otherwise. It shares the density at each point among the atoms in proportion to their free, neutral densities, and usually gives smaller charges. Here it was applied to the smooth valence density of the first run.

```
* Integrated atomic properties
# Integrable properties 1 to 4
# Id   cp   ncp   Name  Z   mult     Volume            Pop             Lap          electrons
  1    1    1      P    15  --   1.16989770E+02  1.51183377E+01 -6.04053630E-01  5.21868564E+00
  2    2    2      P    15  --   1.05130450E+02  1.49327088E+01 -5.07883182E-01  5.10090238E+00
  3    3    3      P    15  --   1.41873709E+02  1.49219615E+01 -4.72625834E-01  5.17730167E+00
  4    4    4      P    15  --   1.17369677E+02  1.48636242E+01 -6.07726554E-01  5.22025911E+00
  5    5    5      P    15  --   1.05871248E+02  1.47609609E+01 -5.00902469E-01  5.10079470E+00
  6    6    6      P    15  --   1.40528078E+02  1.54396080E+01 -4.82033207E-01  5.18174811E+00
  7    7    7      Cl   17  --   1.46188644E+02  1.73213644E+01 -1.44530150E+00  7.10386775E+00
  8    8    8      Cl   17  --   1.47515025E+02  1.68413130E+01 -1.33657436E+00  7.10592033E+00
  9    9    9      Cl   17  --   1.49978940E+02  1.67673290E+01 -1.16449999E+00  7.16155168E+00
  10   10   10     Cl   17  --   1.32881632E+02  1.71017201E+01 -1.39755737E+00  7.09364033E+00
  11   11   11     Cl   17  --   1.49119277E+02  1.73879579E+01 -1.31826081E+00  7.11768862E+00
  12   12   12     Cl   17  --   1.65549512E+02  1.71845969E+01 -1.25811634E+00  7.16320467E+00
  13   13   13     Cl   17  --   1.45774472E+02  1.69935497E+01 -1.39700347E+00  7.10691395E+00
  14   14   14     Cl   17  --   1.48368730E+02  1.89282836E+01 -1.44326034E+00  7.11018934E+00
  15   15   15     Cl   17  --   1.45710660E+02  1.72185808E+01 -1.33229610E+00  7.10946648E+00
  16   16   16     Cl   17  --   1.52377132E+02  1.68725292E+01 -1.16215488E+00  7.16174822E+00
  17   17   17     Cl   17  --   1.33046879E+02  1.69009953E+01 -1.39116114E+00  7.09443125E+00
  18   18   18     Cl   17  --   1.50273253E+02  1.66639526E+01 -1.31146487E+00  7.11660930E+00
  19   19   19     Cl   17  --   1.68181469E+02  1.78248773E+01 -1.26611370E+00  7.16927803E+00
  20   20   20     Cl   17  --   1.44083890E+02  1.68433255E+01 -1.38892636E+00  7.10778596E+00
  21   21   21     Np   93  --   2.45534399E+02  8.87513380E+01  3.38265870E+00  1.45672155E+01
  22   22   22     Np   93  --   2.24548099E+02  1.02017823E+02  2.42965105E+00  1.46971462E+01
  23   23   23     Np   93  --   2.35935961E+02  9.04497979E+01  2.51606508E+00  1.46787767E+01
  24   24   24     Np   93  --   2.36301074E+02  8.56329384E+01  2.53885201E+00  1.46918258E+01
  25   25   25     Np   93  --   2.42905585E+02  8.56104234E+01  3.38257725E+00  1.45727554E+01
  26   26   26     Np   93  --   2.23476812E+02  8.61968951E+01  2.44531191E+00  1.47001179E+01
  27   27   27     Np   93  --   2.38350182E+02  9.09830103E+01  2.55577252E+00  1.46767818E+01
  28   28   28     Np   93  --   2.37374399E+02  8.94122013E+01  2.53702758E+00  1.46933943E+01
------------------------------------------------------------------------------------------------
  Sum                            4.69123896E+03  1.04994200E+03 -8.49134096E-11  2.48000001E+02
```

critic2 took 12.3 s, reading the grids included, with 16 threads (AMD EPYC).

| Element | Valence | Mean N | Hirshfeld charge (e) | Bader charge (e) |
| --- | --- | --- | --- | --- |
| Np | 15 | 14.660 | +0.340 | +1.889 |
| P | 5 | 5.167 | -0.167 | -0.868 |
| Cl | 7 | 7.123 | -0.123 | -0.707 |

The nominal charges are oxidation states that were assumed with the composition, and not calculated, so they need not be this structure's. Against them the mean Bader charges are Np +1.89 for +4 (47%), P -0.87 for -3 (29%) and Cl -0.71 for -1 (71%).

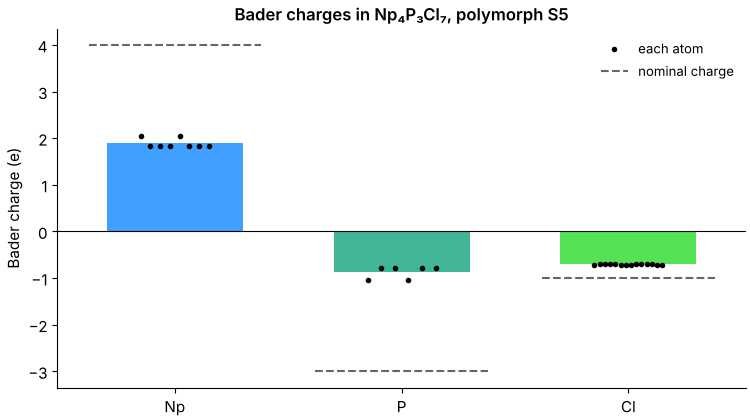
The Bader charge of each atom (dots) and each element's mean (bars), with the assumed nominal charges (dashed).

Neighbours are pairs with no third atom in the sphere that they span, and within 1.2 times either atom's nearest distance, with each distance scaled by the two covalent radii. A contact with under a fifth of the density of the densest one between the same elements is left out, as is one whose line dips twice. Along each pair's straight line the density of all electrons was interpolated, and its least value found. That lies close to the bond critical point of an unbent bond. It is low where closed shells touch, and higher where electrons are shared. Its place divides the distance into two radii.

| Pair | Distance (Å) | In the cell | Least density (e/Å³) | First radius (Å) | Second radius (Å) |
| --- | --- | --- | --- | --- | --- |
| P2–P3 | 2.166 | 1 | 0.757 | 1.17 | 1.00 |
| P1–P2 | 2.167 | 1 | 0.750 | 1.06 | 1.11 |
| P4–P5 | 2.167 | 1 | 0.751 | 1.06 | 1.11 |
| P5–P6 | 2.168 | 1 | 0.754 | 1.17 | 1.00 |
| Np6–Cl3 | 2.727 | 1 | 0.370 | 1.39 | 1.34 |
| Np2–Cl10 | 2.740 | 1 | 0.363 | 1.40 | 1.34 |
| Np6–Cl3 | 2.745 | 1 | 0.337 | 1.37 | 1.37 |
| Np2–Cl10 | 2.750 | 1 | 0.336 | 1.38 | 1.38 |
| Np8–Cl12 | 2.778 | 1 | 0.332 | 1.42 | 1.36 |
| Np4–Cl5 | 2.785 | 1 | 0.327 | 1.42 | 1.36 |
| Np7–Cl8 | 2.794 | 1 | 0.319 | 1.42 | 1.37 |
| Np1–Cl4 | 2.800 | 1 | 0.306 | 1.40 | 1.40 |
| Np3–Cl1 | 2.801 | 1 | 0.314 | 1.43 | 1.37 |
| Np1–Cl4 | 2.802 | 1 | 0.304 | 1.40 | 1.40 |
| Np4–Cl5 | 2.804 | 1 | 0.307 | 1.43 | 1.37 |
| Np5–Cl11 | 2.804 | 1 | 0.302 | 1.40 | 1.40 |
| Np7–Cl8 | 2.804 | 1 | 0.302 | 1.43 | 1.37 |
| Np3–Cl6 | 2.806 | 1 | 0.298 | 1.40 | 1.40 |
| Np5–Cl11 | 2.807 | 1 | 0.303 | 1.40 | 1.40 |
| Np8–Cl12 | 2.808 | 1 | 0.303 | 1.43 | 1.38 |
| Np5–Cl9 | 2.811 | 1 | 0.312 | 1.43 | 1.38 |
| Np7–Cl13 | 2.812 | 1 | 0.295 | 1.41 | 1.41 |
| Np1–Cl2 | 2.813 | 1 | 0.311 | 1.43 | 1.38 |
| Np5–Cl9 | 2.814 | 1 | 0.312 | 1.44 | 1.38 |
| Np1–Cl2 | 2.815 | 1 | 0.312 | 1.44 | 1.38 |
| Np4–Cl6 | 2.816 | 1 | 0.286 | 1.41 | 1.41 |
| Np3–Cl1 | 2.820 | 1 | 0.295 | 1.44 | 1.38 |
| Np8–Cl13 | 2.823 | 1 | 0.282 | 1.41 | 1.41 |
| Np1–Cl7 | 2.872 | 1 | 0.269 | 1.44 | 1.44 |
| Np5–Cl14 | 2.877 | 1 | 0.266 | 1.44 | 1.44 |
| Np1–Cl7 | 2.878 | 1 | 0.259 | 1.44 | 1.44 |
| Np5–Cl14 | 2.880 | 1 | 0.258 | 1.44 | 1.44 |
| Np8–Cl14 | 2.927 | 1 | 0.225 | 1.46 | 1.46 |
| Np4–Cl7 | 2.945 | 1 | 0.216 | 1.47 | 1.47 |
| Np7–Cl11 | 2.951 | 1 | 0.207 | 1.48 | 1.48 |
| Np3–Cl4 | 2.964 | 1 | 0.201 | 1.48 | 1.48 |
| Np2–Cl2 | 3.142 | 1 | 0.138 | 1.57 | 1.57 |
| Np6–Cl1 | 3.160 | 1 | 0.132 | 1.58 | 1.58 |
| Np6–Cl9 | 3.167 | 1 | 0.131 | 1.58 | 1.58 |
| Np2–Cl8 | 3.250 | 1 | 0.110 | 1.62 | 1.62 |
| Np5–Cl12 | 3.280 | 1 | 0.107 | 1.61 | 1.67 |
| Np1–Cl5 | 3.313 | 1 | 0.100 | 1.62 | 1.69 |
| Np8–P6 | 2.845 | 1 | 0.341 | 1.48 | 1.37 |
| Np7–P4 | 2.857 | 1 | 0.333 | 1.49 | 1.37 |
| Np8–P5 | 2.867 | 1 | 0.285 | 1.49 | 1.38 |
| Np3–P1 | 2.870 | 1 | 0.324 | 1.49 | 1.38 |
| Np4–P3 | 2.870 | 1 | 0.325 | 1.46 | 1.41 |
| Np4–P2 | 2.881 | 1 | 0.280 | 1.47 | 1.41 |
| Np7–P5 | 2.891 | 1 | 0.280 | 1.47 | 1.42 |
| Np3–P2 | 2.895 | 1 | 0.279 | 1.48 | 1.42 |
| Np5–P4 | 2.907 | 1 | 0.268 | 1.48 | 1.42 |
| Np1–P1 | 2.913 | 1 | 0.263 | 1.49 | 1.43 |
| Np4–P2 | 2.952 | 1 | 0.235 | 1.48 | 1.48 |
| Np2–P1 | 2.962 | 1 | 0.271 | 1.51 | 1.45 |
| Np3–P1 | 2.963 | 1 | 0.259 | 1.48 | 1.48 |
| Np6–P4 | 2.963 | 1 | 0.270 | 1.51 | 1.45 |
| Np2–P3 | 2.965 | 1 | 0.275 | 1.51 | 1.45 |
| Np4–P3 | 2.965 | 1 | 0.265 | 1.48 | 1.48 |
| Np6–P6 | 2.969 | 1 | 0.273 | 1.51 | 1.45 |
| Np8–P5 | 2.976 | 1 | 0.227 | 1.49 | 1.49 |
| Np8–P6 | 2.984 | 1 | 0.255 | 1.49 | 1.49 |
| Np3–P2 | 2.985 | 1 | 0.224 | 1.49 | 1.49 |
| Np2–P3 | 2.986 | 1 | 0.256 | 1.49 | 1.49 |
| Np6–P6 | 2.991 | 1 | 0.254 | 1.50 | 1.50 |
| Np2–P1 | 3.000 | 1 | 0.241 | 1.50 | 1.50 |
| Np7–P4 | 3.001 | 1 | 0.242 | 1.50 | 1.50 |
| Np6–P4 | 3.018 | 1 | 0.233 | 1.51 | 1.51 |
| Np7–P5 | 3.026 | 1 | 0.210 | 1.48 | 1.54 |
| Np6–P5 | 3.154 | 1 | 0.179 | 1.61 | 1.55 |
| Np2–P2 | 3.171 | 1 | 0.175 | 1.62 | 1.55 |
| Np2–P2 | 3.302 | 1 | 0.144 | 1.62 | 1.68 |
| Np6–P5 | 3.356 | 1 | 0.135 | 1.64 | 1.71 |
| Np3–Np4 | 3.895 | 1 | 0.099 | 1.95 | 1.95 |
| Np7–Np8 | 3.925 | 1 | 0.096 | 1.96 | 1.96 |
| Np2–Np4 | 3.927 | 1 | 0.086 | 1.96 | 1.96 |
| Np6–Np8 | 3.943 | 1 | 0.086 | 1.97 | 1.97 |
| Np2–Np3 | 3.946 | 1 | 0.086 | 1.97 | 1.97 |
| Np6–Np7 | 3.990 | 1 | 0.084 | 2.00 | 2.00 |

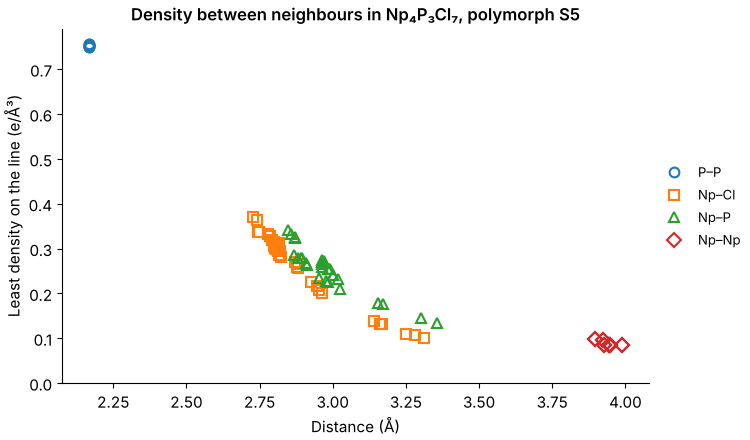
The least electron density on the straight line between each pair of neighbours, against their distance.

This is the density in e/Å³ along the densest contact of each pair of elements, against the share of the way from the first atom to the second.

| Share | P–P, 2.17 Å | Np–Cl, 2.73 Å | Np–P, 2.85 Å | Np–Np, 3.89 Å |
| --- | --- | --- | --- | --- |
| 0.15 | 13.4 | 32.5 | 28 | 8.35 |
| 0.20 | 3.44 | 10.8 | 9.04 | 2.95 |
| 0.25 | 1.34 | 4.63 | 3.96 | 1.22 |
| 0.30 | 0.96 | 2.42 | 2.07 | 0.502 |
| 0.35 | 0.874 | 1.32 | 1.11 | 0.229 |
| 0.40 | 0.825 | 0.742 | 0.634 | 0.135 |
| 0.45 | 0.786 | 0.466 | 0.415 | 0.106 |
| 0.50 | 0.762 | 0.373 | 0.344 | 0.0987 |
| 0.55 | 0.757 | 0.401 | 0.356 | 0.105 |
| 0.60 | 0.769 | 0.529 | 0.423 | 0.135 |
| 0.65 | 0.796 | 0.767 | 0.534 | 0.23 |
| 0.70 | 0.873 | 1.13 | 0.669 | 0.502 |
| 0.75 | 1.27 | 1.61 | 0.812 | 1.21 |
| 0.80 | 3.42 | 2.08 | 1.13 | 2.94 |
| 0.85 | 13.4 | 3.73 | 3.67 | 8.27 |

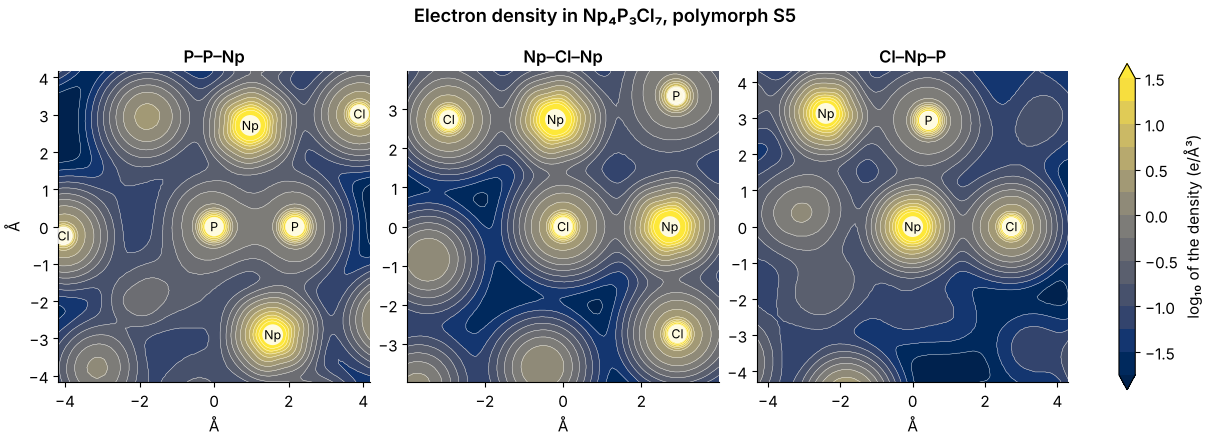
The density of all electrons in planes through P–P–Np, Np–Cl–Np and Cl–Np–P, with contours a quarter of a decade apart. Atoms within 0.35 Å of a plane are labelled.

The electron localisation function, ELF, is near 1 where electrons pair, 0.5 in a uniform gas, and near 0 between closed shells. It was found from the smooth valence orbitals, as the mean of the two spins', on a grid of 24×70×96 points, so it is only qualitative near a nucleus, and means nothing inside the cores. These are its values along the same lines.

| Share | P–P | Np–Cl | Np–P | Np–Np |
| --- | --- | --- | --- | --- |
| 0.25 | 0.56 | 0.81 | 0.80 | 0.73 |
| 0.30 | 0.72 | 0.79 | 0.76 | 0.47 |
| 0.35 | 0.80 | 0.71 | 0.65 | 0.19 |
| 0.40 | 0.82 | 0.50 | 0.44 | 0.10 |
| 0.45 | 0.81 | 0.27 | 0.28 | 0.10 |
| 0.50 | 0.79 | 0.21 | 0.29 | 0.11 |
| 0.55 | 0.77 | 0.37 | 0.46 | 0.10 |
| 0.60 | 0.73 | 0.65 | 0.67 | 0.10 |
| 0.65 | 0.66 | 0.81 | 0.78 | 0.19 |
| 0.70 | 0.53 | 0.86 | 0.81 | 0.47 |
| 0.75 | 0.35 | 0.86 | 0.77 | 0.73 |

| Pair | Mean ELF where the density is least |
| --- | --- |
| P–P | 0.78 |
| Np–Cl | 0.15 |
| Np–P | 0.21 |
| Np–Np | 0.10 |

Its maxima above 0.6 that lie over 0.45 Å from every nucleus mark bonding pairs, lone pairs, or the closed outer shell of an anion or a cation. One this close to a heavy atom can lie inside its core. In a void with almost no density the function is unreliable. Those over 0.5 Å beyond the nearest atom's covalent radius aren't listed. This is the highest beside each site.

| Nearest site | ELF | Fractional position | Distance (Å) | Next nearest | Its distance (Å) |
| --- | --- | --- | --- | --- | --- |
| P5 | 0.93 | 0.667 0.700 0.771 | 0.89 | Np7 | 2.45 |
| P2 | 0.93 | 0.208 0.200 0.271 | 0.93 | Np4 | 2.36 |
| P6 | 0.91 | 0.417 0.571 0.958 | 0.88 | Np6 | 2.32 |
| P3 | 0.91 | 0.917 0.071 0.458 | 0.92 | Np2 | 2.32 |
| Cl7 | 0.91 | 0.542 0.814 0.469 | 0.77 | Cl8 | 3.19 |
| Cl14 | 0.90 | 0.042 0.314 0.969 | 0.76 | Cl1 | 3.16 |
| Cl12 | 0.90 | 0.542 0.343 0.698 | 0.78 | Cl10 | 3.06 |
| Cl11 | 0.90 | 0.042 0.171 0.729 | 0.75 | Cl10 | 2.49 |
| Cl5 | 0.90 | 0.042 0.843 0.198 | 0.76 | Cl3 | 3.01 |
| Cl4 | 0.90 | 0.542 0.686 0.240 | 0.76 | Cl3 | 2.60 |
| Cl2 | 0.90 | 0.542 0.514 0.542 | 0.78 | Cl13 | 3.18 |
| Cl9 | 0.90 | 0.042 0.014 0.042 | 0.74 | Cl6 | 3.16 |
| Cl3 | 0.90 | 0.542 0.814 0.104 | 0.77 | Cl5 | 3.03 |
| Cl10 | 0.90 | 0.042 0.314 0.604 | 0.83 | Cl11 | 3.06 |
| Cl13 | 0.90 | 0.875 0.671 0.604 | 0.78 | Cl2 | 3.07 |
| Cl6 | 0.90 | 0.708 0.171 0.104 | 0.76 | Cl9 | 3.03 |
| Cl1 | 0.89 | 0.042 0.443 0.073 | 0.79 | Np3 | 3.02 |
| Cl8 | 0.89 | 0.542 0.943 0.573 | 0.82 | Np7 | 3.04 |
| P4 | 0.89 | 0.417 0.871 0.896 | 0.88 | Np6 | 2.31 |
| P1 | 0.89 | 0.917 0.371 0.396 | 0.92 | Np2 | 2.25 |
| Np6 | 0.84 | 0.000 0.686 0.010 | 0.80 | Cl3 | 2.35 |
| Np7 | 0.84 | 0.042 0.943 0.708 | 0.73 | Cl11 | 2.32 |
| Np3 | 0.84 | 0.583 0.443 0.208 | 0.73 | Cl4 | 2.34 |
| Np1 | 0.83 | 0.042 0.643 0.438 | 0.82 | Cl2 | 2.57 |
| Np2 | 0.83 | 0.500 0.186 0.500 | 0.75 | Cl10 | 2.38 |
| Np4 | 0.83 | 0.583 0.957 0.302 | 0.72 | Cl7 | 2.36 |
| Np8 | 0.83 | 0.042 0.457 0.812 | 0.69 | Cl14 | 2.28 |
| Np5 | 0.83 | 0.417 0.171 0.865 | 0.76 | Cl11 | 2.31 |

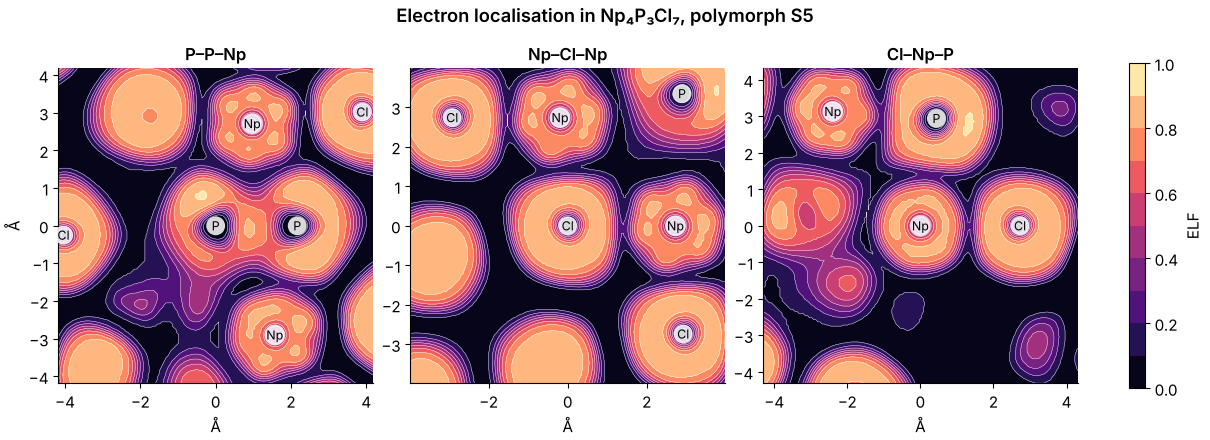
The electron localisation function of the valence electrons in planes through P–P–Np, Np–Cl–Np and Cl–Np–P. Atoms within 0.35 Å of a plane are labelled, and values inside their cores mean nothing. Any specks or ragged edges where the density is low are numerical noise.

VASP averages an electron's electrostatic energy in the smooth density over a small sphere round each nucleus. Between atoms of one element, a lower energy tends to bind the core electrons more tightly. It isn't a core level, which also feels exchange and correlation, and the true shape of the atom's own shells inside its sphere. So calculated core levels can split by more or less. These are VASP's values in eV, with the atoms in order of atomic number.

```
 average (electrostatic) potential at core
       1-130.7372       2-131.7909       3-130.6257       4-130.6525       5-131.6993
       6-130.5335       7-148.0653       8-148.0472       9-147.3249      10-148.2302
      11-147.9769      12-147.4658      13-148.1703      14-147.9920      15-147.9573
      16-147.3388      17-148.1679      18-147.9490      19-147.4032      20-148.0944
      21-106.5953      22-105.8615      23-106.0423      24-105.9697      25-106.5121
      26-105.7782      27-105.9760      28-105.8914
```

| Site | Energy at the core (eV) | Below the element's mean (eV) | Madelung potential of the Bader charges (V) | Of the nominal charges (V) |
| --- | --- | --- | --- | --- |
| Np1 | -106.595 | +0.52 | -14.62 | -24.37 |
| Np2 | -105.862 | -0.22 | -13.61 | -35.77 |
| Np3 | -106.042 | -0.04 | -12.93 | -32.09 |
| Np4 | -105.970 | -0.11 | -12.97 | -32.46 |
| Np5 | -106.512 | +0.43 | -14.74 | -24.53 |
| Np6 | -105.778 | -0.30 | -13.77 | -35.86 |
| Np7 | -105.976 | -0.10 | -13.10 | -32.14 |
| Np8 | -105.891 | -0.19 | -13.12 | -32.68 |
| P1 | -130.737 | -0.27 | +10.80 | +21.32 |
| P2 | -131.791 | +0.78 | +8.44 | +15.48 |
| P3 | -130.626 | -0.38 | +7.01 | +15.33 |
| P4 | -130.653 | -0.35 | +10.66 | +20.97 |
| P5 | -131.699 | +0.69 | +8.16 | +15.01 |
| P6 | -130.534 | -0.47 | +6.93 | +15.13 |
| Cl1 | -148.065 | +0.20 | +5.71 | +8.65 |
| Cl2 | -148.047 | +0.18 | +5.68 | +12.24 |
| Cl3 | -147.325 | -0.55 | +3.87 | +8.51 |
| Cl4 | -148.230 | +0.36 | +6.50 | +13.65 |
| Cl5 | -147.977 | +0.11 | +5.23 | +12.33 |
| Cl6 | -147.466 | -0.40 | +5.25 | +9.12 |
| Cl7 | -148.170 | +0.30 | +6.34 | +11.77 |
| Cl8 | -147.992 | +0.12 | +5.57 | +8.65 |
| Cl9 | -147.957 | +0.09 | +5.51 | +12.04 |
| Cl10 | -147.339 | -0.53 | +3.80 | +8.33 |
| Cl11 | -148.168 | +0.30 | +6.36 | +13.54 |
| Cl12 | -147.949 | +0.08 | +5.21 | +12.36 |
| Cl13 | -147.403 | -0.47 | +5.27 | +9.10 |
| Cl14 | -148.094 | +0.22 | +6.18 | +11.64 |

The Madelung potentials are Ewald sums over point charges at the other nuclei. A higher one binds electrons more tightly, but it leaves out the atom's own charge and the shapes of its neighbours, so it need not follow small shifts. Their energy, E = ½ Σ qV, is -5.47 eV per atom with the Bader charges and -26.09 with the nominal ones.

## Thermal conductivity of the lattice of polymorph S5

The potential here is PET-OMat (pet-omat-s v1.0.0), an open one that learned PBE and covers these elements. It has no spin–orbit coupling, and no bar covers that. Np is given a mass of 237.05, and the heat and damage of radioactive decay are left out.

Phonons carry heat in two ways. Each mode travels as a particle until it is scattered, which gives κ = Σ c·v·v·τ/V from its heat capacity c, group velocity v and lifetime τ. Where branches lie closer together than their widths, heat also passes between them like a wave. That second part, the coherence, comes from the terms of the Green–Kubo formula that join two different branches at one wave vector, each weighted by a Lorentzian of their difference in frequency with the sum of their widths. It is negligible in simple crystals, but its share grows with temperature, and it can dominate in large or soft cells. Both need the modes' widths, and so the cubic part of the energy.

### Polymorph S5

The structure (28 atoms in the primitive cell) is at rest in the potential, and its harmonic constants come from a supercell of 224 atoms.

#### How anharmonic it is

Six supercells were drawn at each temperature from the harmonic phonons' own distribution of displacements, with zero-point motion and without modes under 0.3 THz. The measure is the rms of the force that the harmonic constants miss, over the rms of the whole force. Perturbation theory is taken here to be rough where that passes 0.4.

| T (K) | All atoms | P | Cl | Np |
| --- | --- | --- | --- | --- |
| 100 | 0.188 | 0.169 | 0.197 | 0.206 |
| 300 | 0.286 | 0.237 | 0.305 | 0.313 |
| 600 | 0.389 | 0.316 | 0.414 | 0.409 |

#### Third-order force constants

Each atom of the primitive cell was moved by ±0.03 Å along each axis, together with each atom within 6.58 Å of it, in a supercell of 168 atoms. That took 45,936 supercells. From the force F on a third atom, Φ = −[F(+,+) − F(+,−) − F(−,+) + F(−,−)]/(4h²), where h is the step. The constants were kept for the 29,716 ordered sets of three atoms, the first in the primitive cell, that all lie within that range of one another. They should not depend on the order of the three, and averaging over the orders changed them by 1.42%. They should also sum to zero over any one atom, since moving the whole crystal costs nothing. The cut-off breaks that rule slightly, and restoring it changed them by 1.16%.

#### Widths

A mode decays into two others, or merges with one, at a rate given by the golden rule, and its width is that rate over 2π. The sum runs over a mesh of 210 wave vectors, of which 106 are distinct, with tetrahedra for the conservation of energy. Natural isotopes add a width that doesn't depend on temperature. Widths here are full widths in THz, and a lifetime is τ = 1/(2π × width). These are the optical modes at Γ. The rule fails for a mode that is wider than its frequency, and overstates the isotopes' width in a flat branch. No separate long-range electric term is added to the phonons, so the splitting of longitudinal from transverse optical modes is missing at Γ and rough near it.

| Mode | THz | Width at 100 K | 300 K | 600 K | From isotopes | Lifetime at 300 K (ps) |
| --- | --- | --- | --- | --- | --- | --- |
| 4 | 0.15 | 0.0133 | 0.0404 | 0.0808 | 0.0000 | 3.94 |
| 5 | 0.18 | 0.0070 | 0.0213 | 0.0428 | 0.0000 | 7.46 |
| 6 | 0.39 | 0.0043 | 0.0134 | 0.0270 | 0.0000 | 11.8 |
| 7 | 0.80 | 0.0178 | 0.0583 | 0.1178 | 0.0000 | 2.73 |
| 8 | 0.81 | 0.0131 | 0.0446 | 0.0904 | 0.0000 | 3.57 |
| 9 | 1.23 | 0.0061 | 0.0209 | 0.0425 | 0.0000 | 7.60 |
| 10 | 1.29 | 0.0064 | 0.0248 | 0.0511 | 0.0000 | 6.41 |
| 11 | 1.32 | 0.0070 | 0.0247 | 0.0504 | 0.0000 | 6.44 |
| 12 | 1.32 | 0.0069 | 0.0245 | 0.0499 | 0.0000 | 6.50 |
| 13 | 1.54 | 0.0465 | 0.1514 | 0.3054 | 0.0001 | 1.05 |
| 14 | 1.55 | 0.0587 | 0.1896 | 0.3821 | 0.0001 | 0.839 |
| 15 | 1.89 | 0.0045 | 0.0167 | 0.0341 | 0.0000 | 9.55 |
| 16 | 1.90 | 0.0043 | 0.0157 | 0.0321 | 0.0000 | 10.1 |
| 17 | 2.02 | 0.0057 | 0.0219 | 0.0451 | 0.0001 | 7.23 |
| 18 | 2.02 | 0.0052 | 0.0207 | 0.0427 | 0.0001 | 7.66 |
| 19 | 2.10 | 0.0240 | 0.0735 | 0.1475 | 0.0008 | 2.14 |
| 20 | 2.12 | 0.0249 | 0.0771 | 0.1547 | 0.0004 | 2.05 |
| 21 | 2.35 | 0.0212 | 0.0675 | 0.1360 | 0.0039 | 2.23 |
| 22 | 2.38 | 0.0318 | 0.1019 | 0.2052 | 0.0116 | 1.40 |
| 23 | 2.39 | 0.0116 | 0.0413 | 0.0842 | 0.0008 | 3.78 |
| 24 | 2.39 | 0.0178 | 0.0595 | 0.1205 | 0.0033 | 2.53 |
| 25 | 2.59 | 0.0421 | 0.1286 | 0.2579 | 0.0001 | 1.24 |
| 26 | 2.59 | 0.0478 | 0.1455 | 0.2916 | 0.0001 | 1.09 |
| 27 | 2.70 | 0.0300 | 0.0934 | 0.1876 | 0.0186 | 1.42 |
| 28 | 2.72 | 0.0236 | 0.0739 | 0.1484 | 0.0109 | 1.88 |
| 29 | 2.95 | 0.0179 | 0.0667 | 0.1365 | 0.0080 | 2.13 |
| 30 | 2.95 | 0.0178 | 0.0663 | 0.1356 | 0.0130 | 2.01 |
| 31 | 3.12 | 0.1060 | 0.3436 | 0.6935 | 0.0067 | 0.454 |
| 32 | 3.17 | 0.0900 | 0.2923 | 0.5900 | 0.0011 | 0.542 |
| 33 | 4.01 | 0.1409 | 0.4341 | 0.8712 | 0.0245 | 0.347 |
| 34 | 4.02 | 0.1452 | 0.4517 | 0.9075 | 0.0179 | 0.339 |
| 35 | 4.08 | 0.0539 | 0.1788 | 0.3617 | 0.0075 | 0.854 |
| 36 | 4.09 | 0.0584 | 0.1952 | 0.3952 | 0.0171 | 0.749 |
| 37 | 4.42 | 0.0496 | 0.1595 | 0.3215 | 0.0033 | 0.978 |
| 38 | 4.42 | 0.0501 | 0.1609 | 0.3243 | 0.0437 | 0.778 |
| 39 | 4.56 | 0.0582 | 0.1802 | 0.3619 | 0.0363 | 0.735 |
| 40 | 4.57 | 0.0595 | 0.1844 | 0.3703 | 0.1275 | 0.510 |
| 41 | 4.68 | 0.0444 | 0.1439 | 0.2903 | 0.0167 | 0.991 |
| 42 | 4.68 | 0.0451 | 0.1465 | 0.2955 | 0.0274 | 0.915 |
| 43 | 4.87 | 0.0907 | 0.2998 | 0.6061 | 0.0992 | 0.399 |
| 44 | 4.88 | 0.0808 | 0.2690 | 0.5442 | 0.0340 | 0.525 |
| 45 | 4.94 | 0.0322 | 0.1048 | 0.2115 | 0.0119 | 1.36 |
| 46 | 4.94 | 0.0327 | 0.1064 | 0.2148 | 0.1008 | 0.768 |
| 47 | 5.02 | 0.0473 | 0.1535 | 0.3099 | 0.0205 | 0.914 |
| 48 | 5.03 | 0.0527 | 0.1703 | 0.3436 | 0.0312 | 0.790 |
| 49 | 5.30 | 0.0092 | 0.0282 | 0.0566 | 0.2435 | 0.586 |
| 50 | 5.30 | 0.0093 | 0.0285 | 0.0572 | 0.3543 | 0.416 |
| 51 | 5.33 | 0.1369 | 0.3877 | 0.7711 | 0.0274 | 0.383 |
| 52 | 5.36 | 0.0693 | 0.2036 | 0.4066 | 0.0021 | 0.774 |
| 53 | 5.41 | 0.0436 | 0.1292 | 0.2583 | 0.1174 | 0.645 |
| 54 | 5.41 | 0.0438 | 0.1296 | 0.2590 | 0.1153 | 0.650 |
| 55 | 5.48 | 0.1054 | 0.3039 | 0.6057 | 0.0160 | 0.497 |
| 56 | 5.50 | 0.1118 | 0.3222 | 0.6421 | 0.0349 | 0.446 |
| 57 | 5.92 | 0.0556 | 0.1553 | 0.3082 | 0.1083 | 0.604 |
| 58 | 5.94 | 0.0626 | 0.1740 | 0.3453 | 0.0333 | 0.768 |
| 59 | 6.16 | 0.0949 | 0.2611 | 0.5181 | 0.0145 | 0.578 |
| 60 | 6.17 | 0.0971 | 0.2686 | 0.5333 | 0.0000 | 0.593 |
| 61 | 6.18 | 0.0472 | 0.1495 | 0.3032 | 0.0000 | 1.06 |
| 62 | 6.18 | 0.0440 | 0.1413 | 0.2872 | 0.0000 | 1.13 |
| 63 | 6.36 | 0.0704 | 0.1903 | 0.3766 | 0.0442 | 0.679 |
| 64 | 6.38 | 0.0702 | 0.1925 | 0.3820 | 0.0109 | 0.783 |
| 65 | 6.39 | 0.0432 | 0.1368 | 0.2765 | 0.0001 | 1.16 |
| 66 | 6.39 | 0.0427 | 0.1353 | 0.2736 | 0.0004 | 1.17 |
| 67 | 6.54 | 0.0276 | 0.0815 | 0.1631 | 0.0028 | 1.89 |
| 68 | 6.59 | 0.0288 | 0.0822 | 0.1641 | 0.0152 | 1.63 |
| 69 | 6.65 | 0.0447 | 0.1210 | 0.2396 | 0.0437 | 0.966 |
| 70 | 6.72 | 0.0325 | 0.0931 | 0.1862 | 0.0053 | 1.62 |
| 71 | 6.75 | 0.0369 | 0.1016 | 0.2019 | 0.1190 | 0.721 |
| 72 | 6.84 | 0.1640 | 0.4309 | 0.8505 | 0.0506 | 0.331 |
| 73 | 6.91 | 0.0957 | 0.2518 | 0.4973 | 0.0281 | 0.569 |
| 74 | 6.93 | 0.0784 | 0.2105 | 0.4174 | 0.0233 | 0.681 |
| 75 | 7.04 | 0.0678 | 0.1949 | 0.3904 | 0.0122 | 0.769 |
| 76 | 7.10 | 0.1220 | 0.3193 | 0.6298 | 0.0006 | 0.497 |
| 77 | 7.21 | 0.1542 | 0.4160 | 0.8259 | 0.0000 | 0.383 |
| 78 | 7.21 | 0.1537 | 0.4151 | 0.8243 | 0.0000 | 0.383 |
| 79 | 7.41 | 0.0803 | 0.2130 | 0.4205 | 0.0095 | 0.715 |
| 80 | 7.42 | 0.0832 | 0.2198 | 0.4337 | 0.0069 | 0.702 |
| 81 | 12.09 | 0.0315 | 0.0909 | 0.1819 | 0.0000 | 1.75 |
| 82 | 12.09 | 0.0330 | 0.0973 | 0.1953 | 0.0000 | 1.64 |
| 83 | 13.41 | 0.0944 | 0.1942 | 0.3687 | 0.0000 | 0.820 |
| 84 | 13.41 | 0.0944 | 0.1941 | 0.3685 | 0.0000 | 0.820 |

Over the whole mesh at 300 K, with the branches numbered by frequency and the means weighted by heat capacity:

| Branch | Mean THz | Heat capacity (kJ/(m³ K)) | Mean speed (km/s) | Mean width (THz) | Particle conductivity (mW/(m K)) |
| --- | --- | --- | --- | --- | --- |
| 1 | 0.78 | 17.5 | 0.831 | 0.0444 | 78.3 |
| 2 | 0.82 | 17.7 | 0.704 | 0.0427 | 54.0 |
| 3 | 1.02 | 17.9 | 0.999 | 0.0384 | 72.6 |
| 4 | 1.03 | 17.9 | 0.970 | 0.0402 | 46.8 |
| 5 | 1.14 | 17.9 | 0.946 | 0.0364 | 100.3 |
| 6 | 1.15 | 17.9 | 0.947 | 0.0370 | 69.2 |
| 7 | 1.38 | 17.9 | 0.852 | 0.0367 | 74.3 |
| 8 | 1.38 | 17.9 | 0.832 | 0.0369 | 76.2 |
| 9 | 1.58 | 17.9 | 0.569 | 0.0391 | 12.5 |
| 10 | 1.59 | 17.9 | 0.566 | 0.0394 | 12.3 |
| 11 | 1.73 | 17.9 | 0.652 | 0.0410 | 25.0 |
| 12 | 1.74 | 17.9 | 0.655 | 0.0418 | 25.2 |
| 13 | 1.89 | 17.8 | 0.575 | 0.0777 | 6.9 |
| 14 | 1.89 | 17.8 | 0.581 | 0.0775 | 7.0 |
| 15 | 2.11 | 17.8 | 0.331 | 0.0486 | 3.9 |
| 16 | 2.11 | 17.8 | 0.334 | 0.0491 | 4.0 |
| 17 | 2.22 | 17.8 | 0.271 | 0.0593 | 1.7 |
| 18 | 2.23 | 17.8 | 0.262 | 0.0594 | 1.6 |
| 19 | 2.31 | 17.8 | 0.315 | 0.0782 | 2.6 |
| 20 | 2.32 | 17.8 | 0.312 | 0.0781 | 2.5 |
| 21 | 2.44 | 17.8 | 0.235 | 0.0570 | 2.2 |
| 22 | 2.45 | 17.8 | 0.238 | 0.0609 | 2.0 |
| 23 | 2.53 | 17.7 | 0.254 | 0.0604 | 1.5 |
| 24 | 2.53 | 17.7 | 0.252 | 0.0627 | 1.4 |
| 25 | 2.65 | 17.7 | 0.357 | 0.0803 | 3.5 |
| 26 | 2.66 | 17.7 | 0.359 | 0.0814 | 3.4 |
| 27 | 2.75 | 17.7 | 0.268 | 0.1262 | 2.0 |
| 28 | 2.75 | 17.7 | 0.262 | 0.1232 | 2.3 |
| 29 | 2.96 | 17.7 | 0.173 | 0.2563 | 0.5 |
| 30 | 2.97 | 17.7 | 0.175 | 0.2374 | 0.4 |
| 31 | 3.32 | 17.6 | 0.432 | 0.1991 | 1.6 |
| 32 | 3.33 | 17.6 | 0.431 | 0.1971 | 1.6 |
| 33 | 3.90 | 17.4 | 0.188 | 0.2789 | 0.1 |
| 34 | 3.90 | 17.4 | 0.188 | 0.2796 | 0.1 |
| 35 | 4.38 | 17.3 | 0.363 | 0.1895 | 1.0 |
| 36 | 4.38 | 17.3 | 0.359 | 0.1897 | 1.0 |
| 37 | 4.51 | 17.2 | 0.163 | 0.2170 | 0.2 |
| 38 | 4.51 | 17.2 | 0.165 | 0.2142 | 0.2 |
| 39 | 4.66 | 17.2 | 0.204 | 0.1687 | 0.4 |
| 40 | 4.67 | 17.2 | 0.203 | 0.1651 | 0.4 |
| 41 | 4.81 | 17.1 | 0.195 | 0.2240 | 0.3 |
| 42 | 4.81 | 17.1 | 0.196 | 0.2160 | 0.4 |
| 43 | 4.92 | 17.1 | 0.158 | 0.2261 | 0.2 |
| 44 | 4.93 | 17.1 | 0.154 | 0.2291 | 0.2 |
| 45 | 5.00 | 17.1 | 0.101 | 0.1989 | 0.1 |
| 46 | 5.00 | 17.1 | 0.100 | 0.1974 | 0.1 |
| 47 | 5.08 | 17.0 | 0.150 | 0.2127 | 0.2 |
| 48 | 5.08 | 17.0 | 0.153 | 0.2133 | 0.2 |
| 49 | 5.26 | 17.0 | 0.195 | 0.2031 | 0.2 |
| 50 | 5.26 | 17.0 | 0.187 | 0.2099 | 0.2 |
| 51 | 5.39 | 16.9 | 0.111 | 0.2905 | 0.1 |
| 52 | 5.40 | 16.9 | 0.101 | 0.2854 | 0.1 |
| 53 | 5.49 | 16.9 | 0.135 | 0.1748 | 0.1 |
| 54 | 5.49 | 16.9 | 0.139 | 0.1782 | 0.1 |
| 55 | 5.67 | 16.8 | 0.273 | 0.2140 | 0.4 |
| 56 | 5.68 | 16.8 | 0.270 | 0.2302 | 0.3 |
| 57 | 5.91 | 16.7 | 0.154 | 0.2871 | 0.1 |
| 58 | 5.91 | 16.7 | 0.162 | 0.2931 | 0.1 |
| 59 | 6.07 | 16.6 | 0.125 | 0.3062 | 0.1 |
| 60 | 6.08 | 16.6 | 0.136 | 0.2966 | 0.1 |
| 61 | 6.26 | 16.6 | 0.168 | 0.1625 | 0.3 |
| 62 | 6.27 | 16.6 | 0.190 | 0.1673 | 0.4 |
| 63 | 6.37 | 16.5 | 0.159 | 0.2378 | 0.2 |
| 64 | 6.39 | 16.5 | 0.185 | 0.2292 | 0.3 |
| 65 | 6.45 | 16.5 | 0.219 | 0.1911 | 0.4 |
| 66 | 6.47 | 16.5 | 0.245 | 0.1760 | 0.5 |
| 67 | 6.56 | 16.4 | 0.221 | 0.1547 | 0.4 |
| 68 | 6.58 | 16.4 | 0.214 | 0.1434 | 0.4 |
| 69 | 6.68 | 16.4 | 0.220 | 0.2622 | 0.4 |
| 70 | 6.70 | 16.4 | 0.250 | 0.2889 | 0.4 |
| 71 | 6.81 | 16.3 | 0.195 | 0.1999 | 0.2 |
| 72 | 6.82 | 16.3 | 0.164 | 0.2223 | 0.2 |
| 73 | 6.90 | 16.3 | 0.298 | 0.1865 | 0.6 |
| 74 | 6.91 | 16.3 | 0.297 | 0.1902 | 0.6 |
| 75 | 7.01 | 16.2 | 0.285 | 0.2014 | 0.6 |
| 76 | 7.02 | 16.2 | 0.304 | 0.2184 | 0.6 |
| 77 | 7.25 | 16.1 | 0.226 | 0.2653 | 0.2 |
| 78 | 7.26 | 16.1 | 0.230 | 0.2649 | 0.2 |
| 79 | 7.66 | 15.9 | 0.510 | 0.2639 | 1.7 |
| 80 | 7.66 | 15.9 | 0.507 | 0.2592 | 1.7 |
| 81 | 12.07 | 13.3 | 0.028 | 0.0893 | 0.0 |
| 82 | 12.07 | 13.3 | 0.030 | 0.0897 | 0.0 |
| 83 | 13.42 | 12.4 | 0.013 | 0.1726 | 0.0 |
| 84 | 13.42 | 12.4 | 0.011 | 0.1751 | 0.0 |

The heat capacity comes to 1.42 MJ/(m³ K), and the last column to 0.717 W/(m K). The mean mode moves at 0.32 km/s and has a width of 0.16 THz, against a mean spacing between branches of 13.42/84 = 0.16 THz. Weighted by the particle conductivity, the median speed is 1.62 km/s, the median lifetime 11 ps and the median mean free path 17 nm.

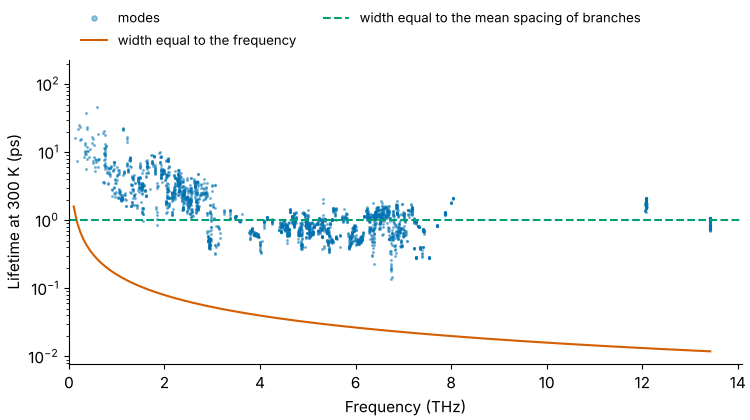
The lifetimes at 300 K of 2,500 modes of S5, picked at random from the mesh's distinct wave vectors. Modes below the dashed line overlap their neighbours, as do some above it where branches crowd. Below the solid line a mode would hardly oscillate, and none of those drawn lies there.

#### The conductivity

Conductivities are in W/(m K). x, y and z are the Cartesian axes in which the conventional cell's unit vectors are a = (1.000, −0.002, 0.000), b = (0.002, 1.000, −0.031), c = (0.006, 0.137, 0.991).

| T (K) | xx | yy | zz | yz | xz | xy | Mean as particles | Mean between branches | Mean in total | Width ÷ frequency, capped at 100%, mean by heat capacity |
| --- | --- | --- | --- | --- | --- | --- | --- | --- | --- | --- |
| 50 | 13.801 | 2.773 | 0.184 | −0.026 | 0.011 | 0.041 | 5.573 | 0.013 | 5.586 | 0.5% |
| 100 | 5.899 | 1.156 | 0.097 | −0.010 | 0.004 | 0.013 | 2.351 | 0.034 | 2.384 | 1.1% |
| 150 | 3.771 | 0.752 | 0.076 | −0.008 | 0.002 | 0.007 | 1.486 | 0.048 | 1.533 | 1.7% |
| 200 | 2.802 | 0.575 | 0.068 | −0.008 | 0.002 | 0.005 | 1.091 | 0.057 | 1.148 | 2.2% |
| 300 | 1.883 | 0.411 | 0.064 | −0.009 | 0.001 | 0.003 | 0.717 | 0.069 | 0.786 | 3.3% |
| 400 | 1.436 | 0.334 | 0.064 | −0.009 | 0.001 | 0.002 | 0.535 | 0.077 | 0.612 | 4.4% |
| 500 | 1.171 | 0.291 | 0.066 | −0.010 | 0.001 | 0.002 | 0.427 | 0.082 | 0.509 | 5.5% |
| 600 | 0.996 | 0.262 | 0.069 | −0.011 | 0.001 | 0.001 | 0.355 | 0.087 | 0.442 | 6.6% |
| 750 | 0.820 | 0.235 | 0.073 | −0.011 | 0.000 | 0.001 | 0.284 | 0.092 | 0.376 | 8.2% |
| 900 | 0.704 | 0.219 | 0.078 | −0.012 | 0.000 | 0.001 | 0.237 | 0.097 | 0.334 | 9.9% |

At 300 K the principal values are 0.0635, 0.411 and 1.88, and the terms between branches give 9% of the mean. From 300 to 600 K the mean goes as T to the power −0.83, where particles with a classical heat capacity would give −1. The value at 50 K hangs on few modes, and is the least sure.

With the heat capacity C, the mean conductivity gives the diffusivity κ/C, which sets how fast a change of temperature spreads, and the effusivity √(κC), which sets how much heat a surface takes up.

| T (K) | κ (W/(m K)) | C (MJ/(m³ K)) | Diffusivity (mm²/s) | Effusivity (W √s/(m² K)) |
| --- | --- | --- | --- | --- |
| 100 | 2.38 | 1.00 | 2.37 | 1550 |
| 300 | 0.786 | 1.42 | 0.552 | 1060 |
| 600 | 0.442 | 1.49 | 0.297 | 810 |

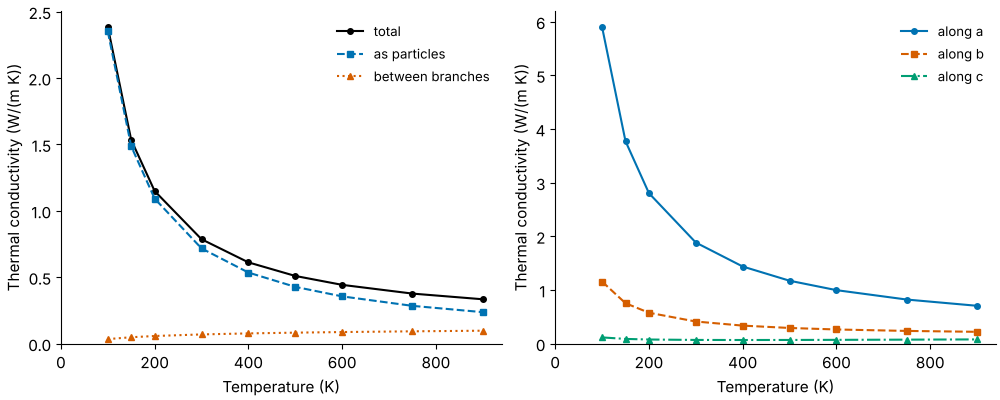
The lattice's thermal conductivity of S5, from the first run (on a mesh, with Lorentzian lines), as the mean over directions with its two parts (left), and in total along the conventional cell's axes (right).

#### Which phonons carry it

| Frequency (THz) | Particle conductivity at 300 K (mW/(m K)) |
| --- | --- |
| 0.00 to 0.67 | 250.0 |
| 0.67 to 1.34 | 315.6 |
| 1.34 to 2.01 | 93.2 |
| 2.01 to 2.69 | 30.4 |
| 2.69 to 3.36 | 8.3 |
| 3.36 to 4.03 | 2.2 |
| 4.03 to 4.70 | 3.1 |
| 4.70 to 5.37 | 2.3 |
| 5.37 to 6.04 | 1.3 |
| 6.04 to 6.71 | 3.5 |
| 6.71 to 7.38 | 3.5 |
| 7.38 to 8.06 | 3.3 |
| 8.06 to 8.73 | 0.0 |
| 8.73 to 9.40 | 0.0 |
| 9.40 to 10.07 | 0.0 |
| 10.07 to 10.74 | 0.0 |
| 10.74 to 11.41 | 0.0 |
| 11.41 to 12.08 | 0.0 |
| 12.08 to 12.75 | 0.0 |
| 12.75 to 13.43 | 0.0 |

| Mean free path up to (nm) | Share of the particle conductivity |
| --- | --- |
| 0.24 | 0.6% |
| 0.48 | 1.6% |
| 0.96 | 3.5% |
| 1.9 | 7.2% |
| 3.9 | 14.2% |
| 7.7 | 26.8% |
| 15 | 46.0% |
| 31 | 62.8% |
| 62 | 89.2% |
| 124 | 96.5% |

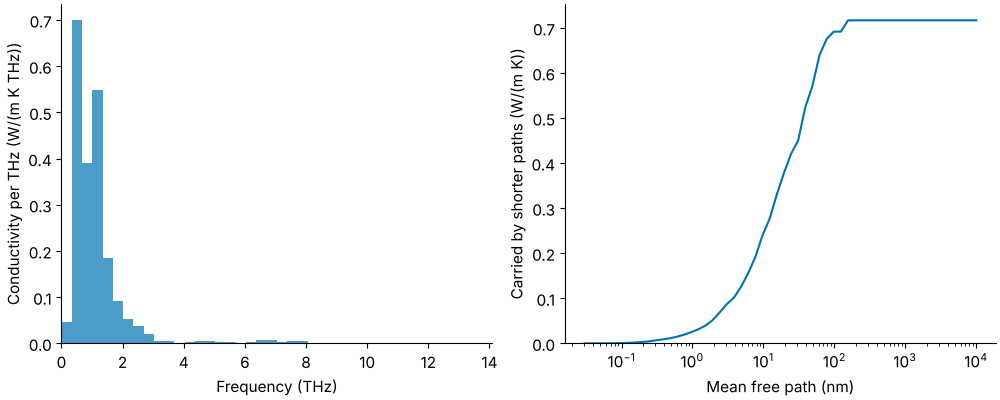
Which phonons of S5 carry the particle part of the conductivity at 300 K, by frequency (left) and accumulated over mean free path (right). Half of it comes from under 0.8 THz, and half from paths shorter than 17 nm.

Walls a distance L apart add a rate of about v/L to each mode. This is the mean conductivity with them, taking the terms between branches as unchanged, beside that of an isotopically pure crystal.

| T (K) | Large crystal | L = 10 nm | L = 30 nm | L = 100 nm | L = 1,000 nm | No isotopes |
| --- | --- | --- | --- | --- | --- | --- |
| 100 | 2.38 | 0.511 | 0.908 | 1.45 | 2.19 | 2.40 |
| 300 | 0.786 | 0.360 | 0.507 | 0.648 | 0.766 | 0.789 |
| 600 | 0.442 | 0.279 | 0.348 | 0.402 | 0.437 | 0.443 |

#### Convergence

At 300 K, as means over directions in W/(m K):

| Run | Wave vectors | Range of the constants (Å) | As particles | Between branches | Total |
| --- | --- | --- | --- | --- | --- |
| Main | 210 | 6.58 | 0.717 | 0.069 | 0.786 |
| Coarser mesh | 80 | 6.58 | 0.626 | 0.073 | 0.698 |
| Coarser mesh and shorter range | 80 | 5.39 | 0.682 | 0.072 | 0.753 |

The bar below also uses the test against r²SCAN+rVV10 that was made for the thermal expansion, in which the potential's harmonic forces were 0.79 times DFT's, and its anharmonic ones 0.81 times.

The runs' differences give an error bar on the mean at 300 K. Where the finer mesh gives more, what a mesh misses is taken to go as its spacing. The particle part goes as the harmonic constants to the power 3.5, over the square of the cubic ones, and the coherence roughly as the root of the harmonic ones. Scaling each set to match DFT's forces gives the last two rows.

| Source | Arithmetic | Change (W/(m K)) |
| --- | --- | --- |
| Mesh, carried on to an endless one | (0.786 − 0.698)/(∛(210/80) − 1) | 0.232 |
| Range of the constants | 0.753 − 0.698 | 0.055 |
| The potential against DFT, in the particle part | 0.717 × (0.81²/0.79^3.5 − 1) | 0.356 |
| The potential against DFT, in the coherence | 0.069 × (1/√0.79 − 1) | 0.009 |

The root of the sum of their squares is 0.429 W/(m K).

A finite mesh misses the longest sound waves, and relaxation times treat collisions that keep the crystal momentum as if they resisted the flow. Both tend to make the value too low, and leaving out four-phonon scattering and defects makes it too high.

### The polymorph's values

At 300 K the mean is 0.8 ± 0.4 W/(m K). That bar is the mean's alone, and covers the mesh and the range of the third-order constants, and the potential's difference from DFT. It doesn't cover the harmonic supercell's size, four-phonon scattering, the shift of frequencies with temperature or defects, which may matter more.

At 300 K S5 conducts 1.88, 0.411 and 0.0679 W/(m K) along its conventional axes a, b and c. Half of its particle part comes from mean free paths under 17 nm, and grains of 30 nm would bring the mean down to 0.507 W/(m K).

The cell of S5 nearly repeats one of 14 atoms. In such a cell this method tends to give too low a conductivity and too high a share from coherence, which the bar doesn't cover. In S5 a coarser mesh changes the value at 300 K by −11%, so it isn't converged to better than that. For these phonons DFT's structure of S5 was relaxed afresh in PET-OMat, which changed it by 10.4% in volume and up to 0.72 Å in an atom's place. The phonons are those of the result, which can differ from the search's structure too. The potential has no spins, so magnetic order, its heat capacity and its coupling to the lattice are left out. For Cl in S5 41% of the rms force isn't harmonic at 600 K, so that element's motion is rough from there. No separate long-range electric term is added to the phonons, so the splitting of longitudinal from transverse optical modes is missing at Γ and rough near it. The values are for a perfect crystal, and assume that the phase survives at each temperature.

Relaxed in PET-OMat, S5 has the same structure as S3, with no atom over 0.02 Å from its counterpart. So these values are that one structure's, and can't tell those polymorphs apart.



## Local structure and the atoms' vibrations of polymorph S5

The potential here is PET-OMat (pet-omat-s v1.0.0), an open one that learned PBE and covers these elements. It has no spin–orbit coupling, and no bar covers that. Np is given a mass of 237.05, and the heat and damage of radioactive decay are left out.

Total scattering and X-ray absorption fine structure see distances between atoms, blurred by vibration. Neighbours tend to move together, so the blur is less than their separate motions would give. For two atoms joined by the unit vector d, the mean square relative displacement is σ² = d·U₁·d + d·U₂·d − 2⟨(d·u₁)(d·u₂)⟩, where U is an atom's own mean square displacement and the last term is summed over all the phonons with their phases.

### Polymorph S5

The phonons are PET-OMat's, from a supercell of 224 atoms and a mesh of 20×6×4 wave vectors. Distances are those of its static structure, with no thermal expansion.

#### Near contacts

Each row is a set of contacts that symmetry makes equal, in the first shell of its two elements. Two elements are listed if their shortest distance is within 1.25 times the larger of their nearest-neighbour distances. A shell ends at the widest gap in their distances that begins within 1.35 times the shortest. σ² is in Å². The last column is the share of the two atoms' separate motion at 300 K that their moving together removes.

| Pair | Length (Å) | In the primitive cell | σ² at 20 K | σ² at 100 K | σ² at 200 K | σ² at 300 K | σ² at 450 K | σ² at 600 K | Correlation |
| --- | --- | --- | --- | --- | --- | --- | --- | --- | --- |
| P–P | 2.189 | 1 | 0.0025 | 0.0025 | 0.0028 | 0.0033 | 0.0043 | 0.0054 | 92% |
| P–P | 2.189 | 1 | 0.0025 | 0.0025 | 0.0028 | 0.0033 | 0.0043 | 0.0054 | 92% |
| P–P | 2.208 | 1 | 0.0027 | 0.0028 | 0.0031 | 0.0038 | 0.0051 | 0.0064 | 82% |
| P–P | 2.208 | 1 | 0.0027 | 0.0028 | 0.0031 | 0.0038 | 0.0051 | 0.0064 | 82% |
| P–Cl | 3.385 | 1 | 0.0056 | 0.0077 | 0.0124 | 0.0176 | 0.0257 | 0.0340 | 53% |
| P–Cl | 3.385 | 1 | 0.0056 | 0.0077 | 0.0124 | 0.0176 | 0.0258 | 0.0340 | 53% |
| P–Cl | 3.387 | 1 | 0.0055 | 0.0077 | 0.0123 | 0.0175 | 0.0256 | 0.0338 | 53% |
| P–Cl | 3.387 | 1 | 0.0055 | 0.0077 | 0.0123 | 0.0175 | 0.0256 | 0.0339 | 53% |
| P–Cl | 3.407 | 1 | 0.0053 | 0.0069 | 0.0108 | 0.0153 | 0.0222 | 0.0293 | 64% |
| P–Cl | 3.407 | 1 | 0.0053 | 0.0069 | 0.0108 | 0.0152 | 0.0222 | 0.0293 | 64% |
| P–Cl | 3.408 | 1 | 0.0053 | 0.0069 | 0.0108 | 0.0153 | 0.0223 | 0.0294 | 64% |
| P–Cl | 3.408 | 1 | 0.0053 | 0.0069 | 0.0108 | 0.0153 | 0.0222 | 0.0293 | 64% |
| P–Cl | 3.468 | 1 | 0.0054 | 0.0072 | 0.0113 | 0.0160 | 0.0234 | 0.0308 | 66% |
| P–Cl | 3.468 | 1 | 0.0054 | 0.0072 | 0.0113 | 0.0160 | 0.0234 | 0.0308 | 66% |
| P–Cl | 3.474 | 1 | 0.0053 | 0.0071 | 0.0111 | 0.0157 | 0.0229 | 0.0302 | 51% |
| P–Cl | 3.474 | 1 | 0.0053 | 0.0071 | 0.0111 | 0.0157 | 0.0229 | 0.0302 | 51% |
| P–Cl | 3.475 | 1 | 0.0053 | 0.0070 | 0.0111 | 0.0156 | 0.0228 | 0.0301 | 51% |
| P–Cl | 3.475 | 1 | 0.0053 | 0.0070 | 0.0111 | 0.0156 | 0.0228 | 0.0301 | 51% |
| P–Cl | 3.636 | 2 | 0.0056 | 0.0081 | 0.0131 | 0.0188 | 0.0275 | 0.0363 | 33% |
| P–Cl | 3.637 | 2 | 0.0056 | 0.0081 | 0.0131 | 0.0188 | 0.0275 | 0.0363 | 33% |
| P–Cl | 3.716 | 1 | 0.0055 | 0.0073 | 0.0115 | 0.0162 | 0.0237 | 0.0313 | 65% |
| P–Cl | 3.716 | 1 | 0.0055 | 0.0073 | 0.0115 | 0.0162 | 0.0237 | 0.0313 | 65% |
| P–Cl | 3.817 | 1 | 0.0054 | 0.0071 | 0.0111 | 0.0157 | 0.0229 | 0.0303 | 66% |
| P–Cl | 3.817 | 1 | 0.0054 | 0.0071 | 0.0111 | 0.0157 | 0.0229 | 0.0303 | 66% |
| P–Cl | 3.879 | 1 | 0.0054 | 0.0070 | 0.0109 | 0.0154 | 0.0225 | 0.0297 | 62% |
| P–Cl | 3.880 | 1 | 0.0054 | 0.0070 | 0.0109 | 0.0155 | 0.0225 | 0.0297 | 62% |
| P–Cl | 3.951 | 1 | 0.0053 | 0.0073 | 0.0116 | 0.0165 | 0.0240 | 0.0318 | 61% |
| P–Cl | 3.951 | 1 | 0.0053 | 0.0073 | 0.0116 | 0.0165 | 0.0241 | 0.0318 | 61% |
| P–Cl | 3.992 | 1 | 0.0052 | 0.0070 | 0.0109 | 0.0155 | 0.0226 | 0.0298 | 42% |
| P–Cl | 3.992 | 1 | 0.0052 | 0.0070 | 0.0110 | 0.0155 | 0.0226 | 0.0298 | 42% |
| P–Cl | 4.363 | 1 | 0.0051 | 0.0063 | 0.0097 | 0.0135 | 0.0196 | 0.0259 | 68% |
| P–Cl | 4.363 | 1 | 0.0051 | 0.0063 | 0.0097 | 0.0135 | 0.0196 | 0.0259 | 68% |
| P–Cl | 4.380 | 1 | 0.0067 | 0.0140 | 0.0251 | 0.0367 | 0.0545 | 0.0723 | 11% |
| P–Cl | 4.386 | 1 | 0.0067 | 0.0142 | 0.0254 | 0.0371 | 0.0550 | 0.0731 | 10% |
| P–Cl | 4.433 | 1 | 0.0067 | 0.0142 | 0.0254 | 0.0372 | 0.0551 | 0.0732 | 10% |
| P–Cl | 4.438 | 1 | 0.0067 | 0.0141 | 0.0252 | 0.0369 | 0.0547 | 0.0726 | 10% |
| Np–P | 2.819 | 1 | 0.0029 | 0.0048 | 0.0080 | 0.0115 | 0.0169 | 0.0223 | 58% |
| Np–P | 2.820 | 1 | 0.0029 | 0.0048 | 0.0080 | 0.0115 | 0.0169 | 0.0223 | 58% |
| Np–P | 2.832 | 2 | 0.0026 | 0.0032 | 0.0047 | 0.0065 | 0.0094 | 0.0123 | 68% |
| Np–P | 2.832 | 2 | 0.0026 | 0.0032 | 0.0047 | 0.0065 | 0.0094 | 0.0123 | 68% |
| Np–P | 2.853 | 1 | 0.0029 | 0.0036 | 0.0054 | 0.0076 | 0.0110 | 0.0145 | 80% |
| Np–P | 2.853 | 1 | 0.0029 | 0.0036 | 0.0054 | 0.0076 | 0.0110 | 0.0145 | 80% |
| Np–P | 2.856 | 2 | 0.0030 | 0.0037 | 0.0055 | 0.0077 | 0.0111 | 0.0147 | 77% |
| Np–P | 2.856 | 1 | 0.0029 | 0.0036 | 0.0055 | 0.0076 | 0.0111 | 0.0146 | 80% |
| Np–P | 2.856 | 2 | 0.0030 | 0.0037 | 0.0055 | 0.0077 | 0.0111 | 0.0147 | 77% |
| Np–P | 2.856 | 1 | 0.0029 | 0.0036 | 0.0055 | 0.0076 | 0.0111 | 0.0146 | 80% |
| Np–P | 2.861 | 1 | 0.0030 | 0.0036 | 0.0054 | 0.0076 | 0.0110 | 0.0144 | 76% |
| Np–P | 2.861 | 1 | 0.0030 | 0.0036 | 0.0054 | 0.0076 | 0.0110 | 0.0144 | 76% |
| Np–P | 2.862 | 1 | 0.0030 | 0.0036 | 0.0055 | 0.0076 | 0.0110 | 0.0145 | 76% |
| Np–P | 2.862 | 1 | 0.0030 | 0.0036 | 0.0055 | 0.0076 | 0.0110 | 0.0145 | 76% |
| Np–P | 2.883 | 1 | 0.0028 | 0.0036 | 0.0055 | 0.0076 | 0.0111 | 0.0146 | 73% |
| Np–P | 2.883 | 1 | 0.0028 | 0.0036 | 0.0055 | 0.0076 | 0.0111 | 0.0146 | 73% |
| Np–P | 2.886 | 1 | 0.0028 | 0.0036 | 0.0055 | 0.0077 | 0.0111 | 0.0146 | 73% |
| Np–P | 2.886 | 1 | 0.0028 | 0.0036 | 0.0055 | 0.0077 | 0.0111 | 0.0146 | 73% |
| Np–P | 2.913 | 1 | 0.0032 | 0.0042 | 0.0066 | 0.0093 | 0.0135 | 0.0178 | 65% |
| Np–P | 2.913 | 1 | 0.0032 | 0.0042 | 0.0066 | 0.0093 | 0.0135 | 0.0178 | 65% |
| Np–P | 2.918 | 1 | 0.0032 | 0.0043 | 0.0067 | 0.0094 | 0.0137 | 0.0181 | 65% |
| Np–P | 2.918 | 1 | 0.0032 | 0.0043 | 0.0067 | 0.0094 | 0.0137 | 0.0181 | 65% |
| Np–P | 3.096 | 1 | 0.0032 | 0.0044 | 0.0070 | 0.0099 | 0.0145 | 0.0192 | 70% |
| Np–P | 3.096 | 1 | 0.0032 | 0.0044 | 0.0070 | 0.0099 | 0.0145 | 0.0192 | 70% |
| Np–P | 3.099 | 1 | 0.0032 | 0.0044 | 0.0071 | 0.0101 | 0.0147 | 0.0194 | 69% |
| Np–P | 3.099 | 1 | 0.0032 | 0.0044 | 0.0071 | 0.0101 | 0.0147 | 0.0194 | 69% |
| Cl–Cl | 3.156 | 1 | 0.0045 | 0.0054 | 0.0079 | 0.0110 | 0.0159 | 0.0209 | 67% |
| Cl–Cl | 3.156 | 1 | 0.0045 | 0.0054 | 0.0079 | 0.0110 | 0.0159 | 0.0209 | 67% |
| Cl–Cl | 3.437 | 2 | 0.0061 | 0.0082 | 0.0133 | 0.0190 | 0.0279 | 0.0369 | 68% |
| Cl–Cl | 3.437 | 2 | 0.0061 | 0.0082 | 0.0133 | 0.0190 | 0.0279 | 0.0369 | 68% |
| Cl–Cl | 3.464 | 1 | 0.0060 | 0.0088 | 0.0145 | 0.0209 | 0.0307 | 0.0407 | 37% |
| Cl–Cl | 3.464 | 1 | 0.0060 | 0.0088 | 0.0146 | 0.0209 | 0.0308 | 0.0407 | 37% |
| Cl–Cl | 3.467 | 1 | 0.0060 | 0.0088 | 0.0146 | 0.0209 | 0.0308 | 0.0407 | 37% |
| Cl–Cl | 3.467 | 1 | 0.0060 | 0.0088 | 0.0146 | 0.0210 | 0.0308 | 0.0408 | 37% |
| Cl–Cl | 3.573 | 1 | 0.0073 | 0.0116 | 0.0200 | 0.0291 | 0.0431 | 0.0571 | 44% |
| Cl–Cl | 3.573 | 1 | 0.0073 | 0.0116 | 0.0200 | 0.0291 | 0.0431 | 0.0571 | 44% |
| Cl–Cl | 3.574 | 1 | 0.0073 | 0.0115 | 0.0200 | 0.0291 | 0.0430 | 0.0571 | 43% |
| Cl–Cl | 3.575 | 1 | 0.0073 | 0.0116 | 0.0200 | 0.0291 | 0.0430 | 0.0571 | 43% |
| Cl–Cl | 3.676 | 1 | 0.0061 | 0.0092 | 0.0153 | 0.0221 | 0.0325 | 0.0431 | 52% |
| Cl–Cl | 3.677 | 1 | 0.0061 | 0.0092 | 0.0153 | 0.0221 | 0.0325 | 0.0430 | 52% |
| Cl–Cl | 3.687 | 1 | 0.0075 | 0.0125 | 0.0218 | 0.0318 | 0.0471 | 0.0625 | 43% |
| Cl–Cl | 3.687 | 2 | 0.0075 | 0.0125 | 0.0219 | 0.0319 | 0.0472 | 0.0626 | 43% |
| Cl–Cl | 3.688 | 1 | 0.0075 | 0.0125 | 0.0219 | 0.0319 | 0.0472 | 0.0627 | 43% |
| Cl–Cl | 3.766 | 1 | 0.0078 | 0.0127 | 0.0222 | 0.0324 | 0.0480 | 0.0637 | 47% |
| Cl–Cl | 3.766 | 1 | 0.0078 | 0.0127 | 0.0222 | 0.0324 | 0.0480 | 0.0637 | 47% |
| Cl–Cl | 3.768 | 1 | 0.0078 | 0.0127 | 0.0222 | 0.0324 | 0.0480 | 0.0637 | 47% |
| Cl–Cl | 3.768 | 1 | 0.0078 | 0.0127 | 0.0222 | 0.0324 | 0.0480 | 0.0638 | 47% |
| Cl–Cl | 3.816 | 1 | 0.0074 | 0.0116 | 0.0200 | 0.0291 | 0.0431 | 0.0571 | 47% |
| Cl–Cl | 3.817 | 1 | 0.0074 | 0.0116 | 0.0200 | 0.0291 | 0.0431 | 0.0571 | 47% |
| Cl–Cl | 3.817 | 1 | 0.0074 | 0.0116 | 0.0201 | 0.0292 | 0.0431 | 0.0572 | 47% |
| Cl–Cl | 3.818 | 1 | 0.0074 | 0.0116 | 0.0201 | 0.0292 | 0.0431 | 0.0572 | 47% |
| Cl–Cl | 3.845 | 1 | 0.0058 | 0.0080 | 0.0129 | 0.0185 | 0.0271 | 0.0359 | 64% |
| Cl–Cl | 3.845 | 1 | 0.0058 | 0.0080 | 0.0129 | 0.0185 | 0.0271 | 0.0359 | 64% |
| Cl–Cl | 3.851 | 1 | 0.0077 | 0.0157 | 0.0284 | 0.0417 | 0.0619 | 0.0822 | 16% |
| Cl–Cl | 3.852 | 1 | 0.0077 | 0.0158 | 0.0286 | 0.0419 | 0.0623 | 0.0827 | 15% |
| Cl–Cl | 3.870 | 1 | 0.0060 | 0.0088 | 0.0145 | 0.0209 | 0.0307 | 0.0407 | 41% |
| Cl–Cl | 3.870 | 1 | 0.0071 | 0.0119 | 0.0207 | 0.0301 | 0.0445 | 0.0590 | 25% |
| Cl–Cl | 3.870 | 1 | 0.0065 | 0.0095 | 0.0160 | 0.0231 | 0.0340 | 0.0450 | 38% |
| Cl–Cl | 3.870 | 1 | 0.0065 | 0.0105 | 0.0179 | 0.0259 | 0.0382 | 0.0506 | 26% |
| Cl–Cl | 3.870 | 1 | 0.0060 | 0.0084 | 0.0137 | 0.0196 | 0.0288 | 0.0381 | 35% |
| Cl–Cl | 3.870 | 1 | 0.0094 | 0.0159 | 0.0286 | 0.0419 | 0.0623 | 0.0827 | 26% |
| Cl–Cl | 3.870 | 1 | 0.0071 | 0.0112 | 0.0192 | 0.0279 | 0.0413 | 0.0547 | 27% |
| Cl–Cl | 3.870 | 1 | 0.0060 | 0.0088 | 0.0145 | 0.0209 | 0.0307 | 0.0407 | 41% |
| Cl–Cl | 3.870 | 1 | 0.0071 | 0.0119 | 0.0207 | 0.0301 | 0.0446 | 0.0591 | 25% |
| Cl–Cl | 3.870 | 1 | 0.0065 | 0.0095 | 0.0160 | 0.0231 | 0.0340 | 0.0450 | 38% |
| Cl–Cl | 3.870 | 1 | 0.0065 | 0.0105 | 0.0179 | 0.0259 | 0.0383 | 0.0507 | 25% |
| Cl–Cl | 3.870 | 1 | 0.0060 | 0.0083 | 0.0137 | 0.0196 | 0.0288 | 0.0381 | 35% |
| Cl–Cl | 3.870 | 1 | 0.0094 | 0.0159 | 0.0286 | 0.0419 | 0.0622 | 0.0827 | 26% |
| Cl–Cl | 3.870 | 1 | 0.0071 | 0.0112 | 0.0192 | 0.0279 | 0.0413 | 0.0548 | 27% |
| Np–Cl | 2.724 | 1 | 0.0028 | 0.0031 | 0.0046 | 0.0063 | 0.0091 | 0.0120 | 81% |
| Np–Cl | 2.724 | 1 | 0.0028 | 0.0031 | 0.0046 | 0.0063 | 0.0091 | 0.0120 | 81% |
| Np–Cl | 2.725 | 1 | 0.0028 | 0.0031 | 0.0046 | 0.0064 | 0.0092 | 0.0121 | 81% |
| Np–Cl | 2.725 | 1 | 0.0028 | 0.0031 | 0.0046 | 0.0064 | 0.0092 | 0.0121 | 81% |
| Np–Cl | 2.747 | 1 | 0.0029 | 0.0035 | 0.0053 | 0.0074 | 0.0107 | 0.0141 | 88% |
| Np–Cl | 2.747 | 1 | 0.0029 | 0.0035 | 0.0053 | 0.0074 | 0.0107 | 0.0141 | 88% |
| Np–Cl | 2.754 | 2 | 0.0029 | 0.0035 | 0.0052 | 0.0074 | 0.0107 | 0.0141 | 79% |
| Np–Cl | 2.754 | 2 | 0.0029 | 0.0035 | 0.0052 | 0.0074 | 0.0107 | 0.0141 | 79% |
| Np–Cl | 2.763 | 1 | 0.0030 | 0.0037 | 0.0057 | 0.0080 | 0.0116 | 0.0153 | 79% |
| Np–Cl | 2.763 | 1 | 0.0030 | 0.0037 | 0.0057 | 0.0080 | 0.0116 | 0.0153 | 79% |
| Np–Cl | 2.793 | 1 | 0.0030 | 0.0037 | 0.0057 | 0.0080 | 0.0117 | 0.0154 | 70% |
| Np–Cl | 2.793 | 1 | 0.0030 | 0.0037 | 0.0057 | 0.0080 | 0.0117 | 0.0154 | 70% |
| Np–Cl | 2.795 | 1 | 0.0030 | 0.0037 | 0.0057 | 0.0080 | 0.0117 | 0.0154 | 70% |
| Np–Cl | 2.796 | 1 | 0.0030 | 0.0037 | 0.0057 | 0.0080 | 0.0117 | 0.0154 | 70% |
| Np–Cl | 2.810 | 1 | 0.0031 | 0.0039 | 0.0060 | 0.0085 | 0.0123 | 0.0163 | 80% |
| Np–Cl | 2.810 | 1 | 0.0031 | 0.0039 | 0.0060 | 0.0085 | 0.0123 | 0.0163 | 80% |
| Np–Cl | 2.811 | 1 | 0.0031 | 0.0039 | 0.0060 | 0.0085 | 0.0124 | 0.0164 | 80% |
| Np–Cl | 2.811 | 1 | 0.0031 | 0.0039 | 0.0060 | 0.0085 | 0.0124 | 0.0164 | 80% |
| Np–Cl | 2.841 | 2 | 0.0033 | 0.0044 | 0.0071 | 0.0102 | 0.0149 | 0.0197 | 77% |
| Np–Cl | 2.841 | 2 | 0.0033 | 0.0044 | 0.0071 | 0.0102 | 0.0149 | 0.0197 | 77% |
| Np–Cl | 2.866 | 1 | 0.0034 | 0.0045 | 0.0072 | 0.0103 | 0.0151 | 0.0200 | 68% |
| Np–Cl | 2.866 | 1 | 0.0034 | 0.0045 | 0.0072 | 0.0103 | 0.0151 | 0.0200 | 68% |
| Np–Cl | 2.868 | 1 | 0.0034 | 0.0045 | 0.0073 | 0.0104 | 0.0153 | 0.0202 | 68% |
| Np–Cl | 2.868 | 1 | 0.0034 | 0.0045 | 0.0073 | 0.0104 | 0.0152 | 0.0202 | 68% |
| Np–Cl | 2.920 | 1 | 0.0035 | 0.0051 | 0.0084 | 0.0121 | 0.0178 | 0.0236 | 71% |
| Np–Cl | 2.921 | 1 | 0.0035 | 0.0051 | 0.0084 | 0.0121 | 0.0179 | 0.0236 | 71% |
| Np–Cl | 2.969 | 1 | 0.0039 | 0.0059 | 0.0100 | 0.0144 | 0.0213 | 0.0282 | 54% |
| Np–Cl | 2.969 | 1 | 0.0039 | 0.0059 | 0.0100 | 0.0144 | 0.0213 | 0.0282 | 54% |
| Np–Cl | 3.049 | 1 | 0.0043 | 0.0071 | 0.0125 | 0.0182 | 0.0269 | 0.0357 | 44% |
| Np–Cl | 3.050 | 1 | 0.0043 | 0.0071 | 0.0125 | 0.0182 | 0.0270 | 0.0358 | 44% |
| Np–Cl | 3.155 | 1 | 0.0073 | 0.0173 | 0.0327 | 0.0486 | 0.0725 | 0.0965 | 20% |
| Np–Cl | 3.156 | 1 | 0.0073 | 0.0175 | 0.0330 | 0.0490 | 0.0731 | 0.0974 | 20% |

Where a shell is narrow, a measurement sees its thermal σ² and the static variance of its lengths added together. By kind, and split at any gap of over 0.2 Å, these are:

| Pair | Contacts in the primitive cell | Mean length (Å) | Static variance (Å²) | Thermal σ² at 20 K (Å²) | At 300 K | Range of lengths (Å) | Range of σ² at 300 K |
| --- | --- | --- | --- | --- | --- | --- | --- |
| P–P | 4 | 2.199 | 0.0001 | 0.0026 | 0.0036 | 2.189 to 2.208 | 0.0033 to 0.0038 |
| P–Cl from 3.38 Å | 28 | 3.617 | 0.0449 | 0.0054 | 0.0164 | 3.385 to 3.992 | 0.0152 to 0.0188 |
| P–Cl from 4.36 Å | 6 | 4.394 | 0.0009 | 0.0061 | 0.0292 | 4.363 to 4.438 | 0.0135 to 0.0372 |
| Np–P | 30 | 2.895 | 0.0070 | 0.0030 | 0.0083 | 2.819 to 3.099 | 0.0065 to 0.0115 |
| Cl–Cl from 3.16 Å | 2 | 3.156 | 0.0000 | 0.0045 | 0.0110 | 3.156 to 3.156 | 0.0110 to 0.0110 |
| Cl–Cl from 3.44 Å | 44 | 3.725 | 0.0250 | 0.0069 | 0.0271 | 3.437 to 3.870 | 0.0185 to 0.0419 |
| Np–Cl | 36 | 2.844 | 0.0128 | 0.0035 | 0.0117 | 2.724 to 3.156 | 0.0063 to 0.0490 |

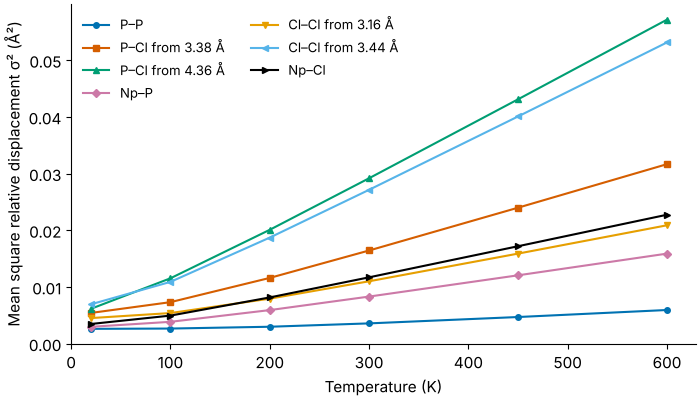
The mean σ² of each kind of near contact in S5. A stiff bond has a small value that rises slowly.

#### Pair distribution

Every pair within 13.5 Å adds a Gaussian of variance σ² at its distance. With ρᵢⱼ(r) the pairs of two elements per Å and per atom, each counted from both of its atoms, ρ the atoms per Å³ and w an element's weight, G(r) = Σ wᵢ·wⱼ·ρᵢⱼ(r)/(⟨w⟩²·r) − 4πr·ρ. Here ρ = 1/27.411. For X-rays w is taken as the atomic number, and for neutrons it is the natural element's scattering length in pymatgen's table. At 300 K, in 1/Å²:

| r (Å) | X-rays | neutrons |
| --- | --- | --- |
| 1.20 | −0.55 | −0.55 |
| 1.30 | −0.60 | −0.60 |
| 1.40 | −0.64 | −0.64 |
| 1.50 | −0.69 | −0.69 |
| 1.60 | −0.73 | −0.73 |
| 1.70 | −0.78 | −0.78 |
| 1.80 | −0.83 | −0.83 |
| 1.90 | −0.87 | −0.87 |
| 2.00 | −0.92 | −0.92 |
| 2.10 | −0.93 | −0.88 |
| 2.20 | −0.88 | −0.72 |
| 2.30 | −1.02 | −0.99 |
| 2.40 | −1.10 | −1.10 |
| 2.50 | −1.11 | −1.10 |
| 2.60 | −0.60 | −0.51 |
| 2.70 | 1.64 | 1.89 |
| 2.80 | 4.06 | 4.03 |
| 2.90 | 3.16 | 2.84 |
| 3.00 | 0.63 | 0.56 |
| 3.10 | −0.51 | −0.37 |
| 3.20 | −0.97 | −0.62 |
| 3.30 | −1.19 | −0.51 |
| 3.40 | −1.20 | −0.11 |
| 3.50 | −1.18 | 0.13 |
| 3.60 | −0.81 | 0.27 |
| 3.70 | 1.01 | 0.81 |
| 3.80 | 4.01 | 1.62 |
| 3.90 | 3.71 | 1.32 |
| 4.00 | 0.30 | −0.06 |
| 4.10 | −1.46 | −0.99 |
| 4.20 | −1.74 | −1.25 |
| 4.30 | −1.56 | −1.17 |
| 4.40 | −0.96 | −0.97 |
| 4.50 | 0.08 | −0.72 |
| 4.60 | 1.27 | −0.24 |
| 4.70 | 1.93 | 0.38 |
| 4.80 | 1.46 | 0.60 |
| 4.90 | 0.37 | 0.37 |
| 5.00 | −0.63 | −0.12 |
| 5.10 | −1.26 | −0.57 |
| 5.20 | −1.29 | −0.72 |
| 5.30 | −0.07 | −0.40 |
| 5.40 | 1.64 | 0.13 |
| 5.50 | 0.94 | 0.02 |
| 5.60 | −0.84 | −0.55 |
| 5.70 | −1.52 | −0.88 |
| 5.80 | −1.47 | −0.87 |
| 5.90 | −1.06 | −0.47 |
| 6.00 | −0.23 | 0.39 |
| 6.10 | 0.72 | 1.35 |
| 6.20 | 0.90 | 1.62 |
| 6.30 | 0.15 | 1.17 |
| 6.40 | −0.62 | 0.79 |
| 6.50 | −0.96 | 0.66 |
| 6.60 | −1.08 | 0.43 |
| 6.70 | −1.23 | 0.00 |
| 6.80 | −1.45 | −0.48 |
| 6.90 | −1.47 | −0.78 |
| 7.00 | −0.97 | −0.75 |
| 7.10 | 0.04 | −0.43 |
| 7.20 | 0.88 | −0.07 |
| 7.30 | 0.86 | −0.01 |
| 7.40 | 0.25 | −0.21 |
| 7.50 | −0.06 | −0.37 |
| 7.60 | 0.40 | −0.27 |
| 7.70 | 0.95 | −0.15 |
| 7.80 | 0.47 | −0.39 |
| 7.90 | −0.60 | −0.75 |
| 8.00 | −1.06 | −0.75 |

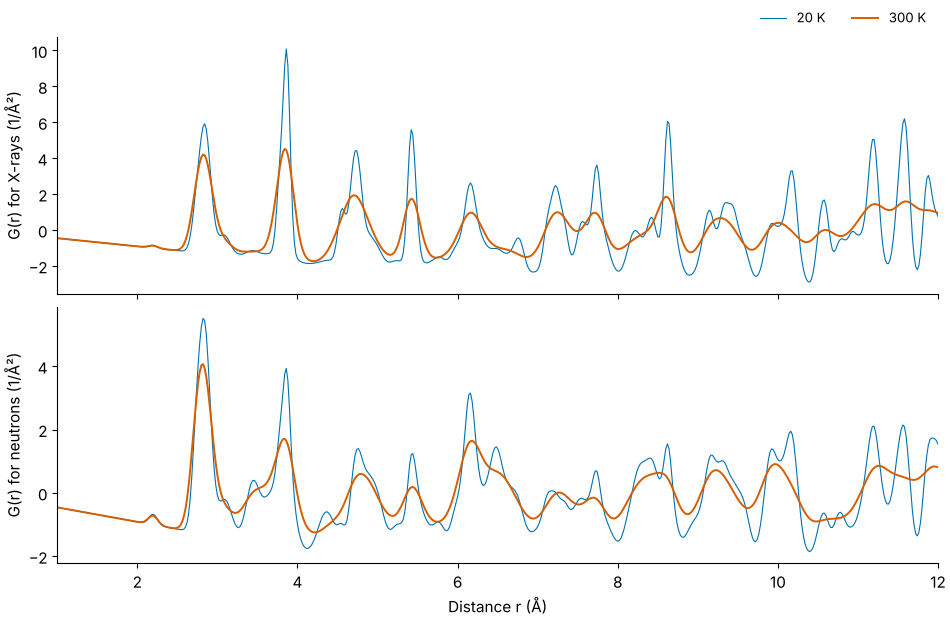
The reduced pair distribution function of S5 at 20 and 300 K, weighted for X-rays and for neutrons. The peaks' widths come from harmonic vibration alone, with no instrument's blur.

#### Kinetic energies and isotopes

An atom's kinetic energy K is half of its share of every mode's energy, and its mean force constant is its mass times its mean square angular frequency. K exceeds the classical 3kT/2 by an amount that, when hot, goes as the force constant over the mass, so among one element's sites the stiffest draws the heavy isotopes most. Modes too soft to count elsewhere are given their classical energy here. For a nominal isotope one unit heavier than the element's mean mass m, whether or not it has one, ln β = (K/kT − 3/2)/(m + 1), to first order in the mass. For the first site below at 300 K that is (43.942/25.852 − 1.5)/(30.97 + 1) = 6.25×10⁻³. Between two phases at equilibrium the difference of their 1000 ln β is the vibrational part of the fractionation, per thousand. In the heaviest elements the nucleus's size matters more.

| Element | Atoms | Nearest neighbour (Å) | K at 20 K (meV) | K at 300 K | K at 600 K | Force constant (N/m) | 1000 ln β at 300 K | At 600 K |
| --- | --- | --- | --- | --- | --- | --- | --- | --- |
| P | 1 | 2.208 | 23.657 | 43.942 | 80.213 | 132 | 6.25 | 1.61 |
| P | 1 | 2.189 | 25.603 | 44.960 | 80.761 | 159 | 7.48 | 1.94 |
| P | 1 | 2.189 | 23.016 | 43.774 | 80.132 | 128 | 6.04 | 1.56 |
| P | 1 | 2.208 | 23.658 | 43.943 | 80.213 | 132 | 6.25 | 1.61 |
| P | 1 | 2.189 | 25.603 | 44.960 | 80.761 | 159 | 7.48 | 1.94 |
| P | 1 | 2.189 | 23.019 | 43.776 | 80.133 | 128 | 6.05 | 1.56 |
| Cl | 1 | 2.724 | 13.991 | 40.725 | 78.540 | 56 | 2.07 | 0.52 |
| Cl | 1 | 2.841 | 15.023 | 40.824 | 78.589 | 58 | 2.17 | 0.55 |
| Cl | 1 | 2.754 | 13.909 | 40.673 | 78.514 | 54 | 2.01 | 0.51 |
| Cl | 1 | 2.810 | 15.684 | 40.962 | 78.658 | 62 | 2.32 | 0.58 |
| Cl | 1 | 2.793 | 14.483 | 40.738 | 78.545 | 56 | 2.08 | 0.52 |
| Cl | 1 | 2.747 | 14.378 | 40.749 | 78.552 | 56 | 2.09 | 0.53 |
| Cl | 1 | 2.866 | 15.137 | 40.866 | 78.611 | 59 | 2.22 | 0.56 |
| Cl | 1 | 2.724 | 13.985 | 40.724 | 78.540 | 55 | 2.06 | 0.52 |
| Cl | 1 | 2.841 | 15.018 | 40.822 | 78.588 | 58 | 2.17 | 0.55 |
| Cl | 1 | 2.754 | 13.910 | 40.673 | 78.514 | 54 | 2.01 | 0.51 |
| Cl | 1 | 2.810 | 15.687 | 40.962 | 78.659 | 62 | 2.32 | 0.59 |
| Cl | 1 | 2.793 | 14.481 | 40.738 | 78.545 | 56 | 2.08 | 0.52 |
| Cl | 1 | 2.747 | 14.382 | 40.750 | 78.552 | 56 | 2.09 | 0.53 |
| Cl | 1 | 2.866 | 15.136 | 40.866 | 78.610 | 59 | 2.22 | 0.56 |
| Np | 1 | 2.810 | 6.583 | 39.283 | 77.810 | 96 | not calculated | not calculated |
| Np | 1 | 2.754 | 7.658 | 39.406 | 77.872 | 119 | not calculated | not calculated |
| Np | 1 | 2.724 | 8.136 | 39.520 | 77.930 | 141 | not calculated | not calculated |
| Np | 1 | 2.747 | 8.088 | 39.498 | 77.919 | 137 | not calculated | not calculated |
| Np | 1 | 2.810 | 6.583 | 39.283 | 77.810 | 96 | not calculated | not calculated |
| Np | 1 | 2.754 | 7.657 | 39.406 | 77.872 | 119 | not calculated | not calculated |
| Np | 1 | 2.724 | 8.137 | 39.520 | 77.930 | 141 | not calculated | not calculated |
| Np | 1 | 2.747 | 8.088 | 39.498 | 77.919 | 137 | not calculated | not calculated |

### Limits

As a test, six supercells were drawn from the harmonic phonons' own distribution of displacements, with zero-point motion. This is the rms force that the harmonic constants miss in them, as a share of the whole, at the first of 100, 300 and 600 K where it passes 40%. A large share need not shift an element's mean frequency much.

| T (K) | All atoms of S5 | P | Cl | Np |
| --- | --- | --- | --- | --- |
| 600 | 39% | 32% | 41% | 41% |

The motion is harmonic, so the peaks are symmetric. These values have no error bar of their own. For these phonons DFT's structure of S5 was relaxed afresh in PET-OMat, which changed it by 10.4% in volume and up to 0.72 Å in an atom's place. The phonons are those of the result, which can differ from the search's structure too. The potential has no spins, so magnetic order, its heat capacity and its coupling to the lattice are left out. For Cl in S5 41% of the rms force isn't harmonic at 600 K, so that element's motion is rough from there. No separate long-range electric term is added to the phonons, so the splitting of longitudinal from transverse optical modes is missing at Γ and rough near it. A shell ends at the widest gap in its distances that begins within 1.35 times the shortest. For loose contacts a small change of structure can move that end far, so their counts and means can't be compared between polymorphs. The P–Cl contacts stop at 4.438 Å, and the next is at 4.840 Å. The Cl–Cl contacts stop at 3.870 Å, and the next is at 4.287 Å.

Relaxed in PET-OMat, S5 has the same structure as S3, with no atom over 0.02 Å from its counterpart. So these values are that one structure's, and can't tell those polymorphs apart.

